# Simulated properties of KGdAl8O14, polymorph S8

The nominal charges in KGdAl8O14 are K +1, Gd +3, Al +3 and O -2. A structure search gave the polymorphs and their orderings their names. “The learned potential” is the interatomic potential of that search. Our DFT code, like VASP, is a plane-wave DFT code. These logs supplement a report on the compound, whose other calculations supply the inputs that aren't derived here.

S8, an ordered state, as relaxed in r²SCAN+rVV10 with no U, in fractional coordinates:
P-6; a 4.847, b 4.847, c 25.937, α 90.0, β 90.0, γ 120.0
K 1f 0.667 0.333 0.500
K 1c 0.333 0.667 0.000
Gd 2i 0.667 0.333 0.250
Al 2g 0.000 0.000 0.066
Al 2g 0.000 0.000 0.317
Al 2g 0.000 0.000 0.183
Al 2g 0.000 0.000 0.434
Al 2i 0.667 0.333 0.126
Al 2h 0.333 0.667 0.369
Al 2h 0.333 0.667 0.132
Al 2i 0.667 0.333 0.372
O 1b 0.000 0.000 0.500
O 2g 0.000 0.000 0.250
O 6l 0.334 0.994 0.093
O 6l 0.991 0.633 0.326
O 6l 0.643 0.011 0.174
O 6l 0.001 0.338 0.407
O 1a 0.000 0.000 0.000
K has 9 O at 2.80–2.90 Å; Gd has 9 O at 2.48–2.80 Å; Al has 4 or 6 O at 1.72–1.95 Å.
By those neighbours, the K polyhedra share corners with one another and form sheets; the Gd polyhedra share corners with one another and form sheets; the Al polyhedra share corners and edges with one another and form a three-dimensional network. All the bonds between cations and anions together form a three-dimensional network.

A calculation below may use another cell or other axes, or relax the structure again.

## Magnetism of KGdAl8O14, polymorph S8

These runs look for the magnetic ground state. They fix a Hubbard U, try several fillings of the open shells, and go on to compare spin orders where there are any to compare.

Starting structure, polymorph S8, as r²SCAN+rVV10 relaxed it
atoms  volume (Å³ an atom)
48     10.994

Our DFT code, linear response in r²SCAN+U, polymorph S8, in a first state, with U in = Gd 4.0 eV, cell repeated 2×1×1
Crystal: 96 atoms, lattice volume = 1055.394 Å³
Gd (atom 46 and its equivalents): n₀ = 7.0337, χ₀ = -0.0103 eV⁻¹, χ = -0.0101 eV⁻¹, U = 2.440 eV

Mean energy of the shell's filled levels (eV), polymorph S8, and the U at which r²SCAN+U meets HSE06: U in + (HSE06 − at U in) / (at U in + 1 − at U in)
element  measured from                      HSE06   at U in  at U in + 1  U (eV)
Gd       the mean of the filled O p levels  -2.834  -3.268   -3.805       3.19

Our DFT code, linear response in r²SCAN+U, polymorph S8, in the lowest state of the search below, with U in = Gd 3.19 eV, cell repeated 2×1×1
Crystal: 96 atoms, lattice volume = 1055.394 Å³
Gd (atom 46 and its equivalents): n₀ = 7.0377, χ₀ = -0.0121 eV⁻¹, χ = -0.0117 eV⁻¹, U = 2.772 eV

Mean energy of the shell's filled levels (eV), polymorph S8, and the U at which r²SCAN+U meets HSE06: U in + (HSE06 − at U in) / (at U in + 1 − at U in)
element  measured from                      HSE06   at U in  at U in + 1  U (eV)
Gd       the mean of the filled O p levels  -2.834  -2.829   -3.371       3.2

U by element, polymorph S8. The U used comes from the state before the last search, as the mean over that element's sites, and the last column is how far it moves when recalculated in that search's lowest state
element  U used (eV)  from              change (eV)
Gd       3.19         matched to HSE06  0.01

Occupation-matrix control in r²SCAN+U, polymorph S8, Gd with 7 electrons: 1 of 1 starts converged (its two orbital bases give 1 distinct high-spin filling), and the lowest 1 are listed
start                                              above lowest (eV an ion)  gap (eV)  moments (μB)
↑ x3 y3 z3 x(y2-z2) y(z2-x2) z(x2-y2) xyz, ↓ none  0.0000                    4.53      Gd +6.94,+6.94

Our DFT code, U-ramping in r²SCAN+U, polymorph S8 (some columns)
ramp step   1: up U = 0.0000 eV  F+E_penalty+E_count = -46426.66567329 eV  (n_scf = 27, accepted)
ramp step   2: up U = 0.2500 eV  F+E_penalty+E_count = -46426.64853348 eV  (n_scf = 9, accepted)
ramp step   3: up U = 0.5000 eV  F+E_penalty+E_count = -46426.63200946 eV  (n_scf = 9, accepted)
ramp step   4: up U = 1.0000 eV  F+E_penalty+E_count = -46426.60068943 eV  (n_scf = 10, accepted)
ramp step   5: up U = 1.5000 eV  F+E_penalty+E_count = -46426.57148999 eV  (n_scf = 10, accepted)
ramp step   6: up U = 2.2500 eV  F+E_penalty+E_count = -46426.53123543 eV  (n_scf = 10, accepted)
ramp step   7: up U = 3.0000 eV  F+E_penalty+E_count = -46426.49471983 eV  (n_scf = 10, accepted)
ramp step   8: up U = 3.1900 eV  F+E_penalty+E_count = -46426.48600187 eV  (n_scf = 8, accepted)

The routes to the ground state at that U, polymorph S8. Each is named for its start, which the run is free to leave. The fillings tried have the nominal charge's count of electrons, or one within an electron of it. Where none of them beat the state that the search began with, an element's lowest filling is that state's
route                          E (eV)      gap (eV)  moments (μB)
lowest of all                  -46426.486  4.528     Gd +6.94,+6.94
each element's lowest filling  -46426.486  4.527     Gd +6.94,+6.94
Our code's search              -46426.486  4.528     Gd +6.94,+6.94
U-ramping                      -46426.486  4.528     Gd +6.94,+6.94

The state that goes on, after relaxation of the cell and atoms in r²SCAN+U+D4, polymorph S8
state      atoms  volume (Å³ an atom)  space group  E (eV)        gap (eV)  moments (μB)
filling 1  48     10.999               P-6          -46430.67776  4.536     Gd +6.94,+6.94

The primitive cell to which the supercells and wavevectors below refer, and its spins, polymorph S8
a =   4.8479  -0.0001  -0.0000  (Å; length 4.848)
b =  -2.4241   4.1986   0.0000  (Å; length 4.848)
c =  -0.0000  -0.0000  25.9382  (Å; length 25.938)
element  fractional position   moment (μB)
Gd       0.6672 0.3339 0.2497  +6.94
Gd       0.6674 0.3339 0.7503  +6.94

Collinear spin orders in r²SCAN+U, polymorph S8: the lowest 9 of 9, each against parallel spins in its own supercell (rows of the matrix on the primitive cell)
supercell    spins  above parallel (meV a primitive cell)  gap (eV)
100/010/001  ud     -0.000                                 4.55
100/010/002  uuud   -0.000                                 4.54
100/010/002  uddu   0.001                                  4.55
100/010/002  uudd   0.001                                  4.55
100/011/002  uuud   0.111                                  4.55
100/011/002  uudd   0.222                                  4.69
100/011/002  uddu   0.222                                  4.69
100/020/001  uddu   0.223                                  4.69
100/020/001  uudd   0.223                                  4.69

The order that is called the lowest from here on, polymorph S8
uu in 100/010/001
It lies 0.000 meV a primitive cell above ud in 100/010/001, and is taken because a near-tie goes to the earlier supercell in a fixed list, and to parallel spins.

Heisenberg fit, E = −Σ J s·s′ over pairs of unit spins within 13.51 Å, polymorph S8: 9 orders, rms energy 0.153 meV, rms miss of an order that is left out 0.001 meV
pair   distance (Å)  pairs a cell  J (meV)         error (meV)
Gd–Gd  4.85–4.85     6             0.028           0.001
Gd–Gd  8.40–8.40     6             not determined
Gd–Gd  9.70–9.70     6             not determined
Gd–Gd  12.83–12.83   12            not determined
Gd–Gd  12.95–12.95   1             0.000           0.000
Gd–Gd  12.98–12.98   1             0.000           0.000

Our DFT code, HSE06, polymorph S8, the lowest order, run in supercell 100/010/001
Crystal: 48 atoms, lattice volume = 527.959 Å³
Magnetization: 14.0000 μB (142.0000 up, 128.0000 down)
Absolute magnetization: 14.1865 μB (∫|ρ↑−ρ↓|, with the PAW one-centre terms)
E sigma→0 (E₀):  -46311.834656 eV

Our DFT code, HSE06, polymorph S8, a rival (ud in 100/010/001), run in supercell 100/010/001
Crystal: 48 atoms, lattice volume = 527.959 Å³
Magnetization: 0.0000 μB (135.0000 up, 135.0000 down)
Absolute magnetization: 14.1865 μB (∫|ρ↑−ρ↓|, with the PAW one-centre terms)
E sigma→0 (E₀):  -46311.834656 eV

That rival above the lowest order, polymorph S8. It is the closest among the orders that fit one supercell with the lowest, kept their moments before the hybrid and differ from it in the fitted pairs' alignments. The hybrid's difference is rounded to a hundredth of a meV
functional  meV a primitive cell
r²SCAN+U    -0.000
HSE06       -0.000

Classical Monte Carlo on the fitted couplings, without anisotropy, polymorph S8. Those that aren't determined keep the damped fit's own values. The order parameter m is the root of the spins' share in their strongest wavevector, and the other columns are the largest cell's. χ is from the net moment's mean square with nothing subtracted, so in a cell with a net moment it grows with the cell
T (K)   m, 576 spins  m, 1024 spins  m, 4608 spins  C (k_B a spin)  χ (μB/T a spin)  net moment / saturation  wavevector
0.0704  0.752         0.866          0.642          0.96            7.2e+04          0.316                    0 0 0.25
0.0934  0.764         0.762          0.646          1.26            1.89e+05         0.594                    0 0 0
0.124   0.751         0.696          0.661          1.01            1.32e+04         0.178                    0 0 0.25
0.165   0.671         0.651          0.540          1.05            2.73e+04         0.297                    0 0 0.25
0.218   0.618         0.647          0.589          1.12            8.72e+03         0.175                    0 0 0.25
0.29    0.566         0.568          0.487          1.27            7.75e+03         0.203                    0 0 0.25
0.385   0.411         0.359          0.242          1.98            1.29e+03         0.091                    0 0 0.25
0.51    0.234         0.192          0.111          0.99            205              0.043                    0 0 0.25
0.677   0.181         0.145          0.079          0.39            71.4             0.029                    0 0.042 0.5

Peaks in that Monte Carlo, polymorph S8
spins  peak of m's variance (K)  maximum of smoothed C (K)  its height (k_B a spin)
576    0.04                      0.385                      1.56
1024   0.19                      0.385                      1.91
4608   0.22                      0.358                      1.82
peak of m's variance for 8 sets of couplings drawn from the fit's errors, each cooled through half as many temperatures, 576 spins (K): 0.04, 0.1, 0.03, 0.07, 0.08, 0.07, 0.02, 0.08
their standard deviation (K): 0.03
m at the lowest temperature (0.0129 K), from the smallest cell to the largest: 0.938, 0.972, 0.905
the largest cell's strongest wavevector at the 41 temperatures below the peak: 0 0 0 at 21; 0 0 0.25 at 20
its highest m there: 0.960
changes of that wavevector where m > 0.7: 0.05–0.05 K, [0.0, 0.0, 0.0] to [0.0, 0.0, 0.25]

The lowest order after its own relaxation in r²SCAN+U+D4, polymorph S8
state         atoms  volume (Å³ an atom)  space group  E (eV)        gap (eV)  moments (μB)
lowest order  48     10.999               P-6          -46430.67776  4.536     Gd +6.94,+6.94



Our DFT code, the lowest of the runs with spin–orbit coupling, polymorph S8. Fully relativistic potentials give this energy a zero of its own
Magnetization: |M| = 13.9407 μB,  M = (+0.0000, -0.0000, +13.9407) μB
E sigma→0 (E₀):  -46384.538030 eV
--- Hubbard shell moments (per corrected site; Tr N in electrons; μ in μ_B) ---
  shell 0 (Gd): Tr N=7.0373  μ_S=(+0.0000, -0.0000, +6.9302)  μ_L=(+0.0000, -0.0000, +0.0137)  μ=(+0.0000, -0.0000, +6.9439)
  shell 1 (Gd): Tr N=7.0373  μ_S=(+0.0000, -0.0000, +6.9302)  μ_L=(-0.0000, +0.0000, +0.0137)  μ=(-0.0000, -0.0000, +6.9439)

Our DFT code, high-frequency dielectric response in HSE06, polymorph S8
The run left the spins that it started with, so it sets no share of exact exchange, and the final method is HSE06+D4.

On the structure relaxed in HSE06+D4, polymorph S8 (48 atoms, P-6, 10.861 Å³ an atom). The gaps are between the points of a coarse k-mesh, and so are upper limits
method and order        E (eV)        gap (eV)  net moment (μB)  moments (μB)
HSE06+D4, lowest order  -46321.75129  5.856     14.0             Gd +6.93,+6.93

The lowest order's own cell after that relaxation, and its moments over 0.3 μB, polymorph S8
a =   4.8282  -0.0000   0.0000  (Å; length 4.828)
b =  -2.4141   4.1815  -0.0000  (Å; length 4.828)
c =   0.0000  -0.0000  25.8214  (Å; length 25.821)
element  fractional position   moment (μB)
Gd       0.6673 0.3338 0.2497  +6.93
Gd       0.6674 0.3339 0.7502  +6.93

### Limits

An order is the lowest only among the collinear ones that were tried, and on the one state of the open shells that they started from. Any temperature is for classical spins with fitted couplings. For an open f shell that isn't half filled, those leave out the shell's large anisotropy, and the temperature is no prediction.

## Charges and bonding of KGdAl8O14 in polymorph S8

It is one ordered structure, in space group P-6.

Bader's analysis divides space at the surfaces across which the electron density has no gradient, so that each nucleus has a basin. The basins were found in the density of all electrons, rebuilt from the projector-augmented waves, with the weights of Yu and Trinkle in critic2. The smooth valence density was then added up in them, since a grid can't resolve the cusps at the nuclei.

The cell has 48 atoms, and these vectors in Å, which fix the axes x, y and z and all fractional coordinates: a₁ = (4.8469, 0.0000, 0.0000); a₂ = (-2.4234, 4.1975, 0.0000); a₃ = (0.0000, 0.0000, 25.9373). The density is that of r²SCAN+rVV10 in VASP at 600 eV, on a 4×4×1 mesh of k-points, and is tabulated on a grid of 90×90×450 points. A Hubbard U − J of 4.4 eV on the f shell of Gd is added, as calculated in VASP for this composition, from linear response, and the structure is kept as it was relaxed, without a U and with the relaxation's own spins. The spins are in the lowest collinear order that was found for a cell of 48 atoms, with opposed sublattices.

```
       N       E                     dE             d eps       ncg     rms          rms(c)
DAV:   1     0.467267867606E+04    0.46727E+04   -0.12173E+05  7520   0.187E+03
DAV:   2     0.371545326164E+03   -0.43011E+04   -0.39438E+04 10144   0.860E+02
DAV:   3    -0.544547976020E+03   -0.91609E+03   -0.86672E+03 10904   0.345E+02
DAV:   4    -0.633634623139E+03   -0.89087E+02   -0.87220E+02 12120   0.120E+02
DAV:   5    -0.638592393245E+03   -0.49578E+01   -0.49066E+01 13056   0.332E+01
DAV:   6    -0.638876319802E+03   -0.28393E+00   -0.28261E+00 12744   0.722E+00    0.813E+01
DAV:   7    -0.532878422981E+03    0.10600E+03   -0.46021E+01 11368   0.243E+01    0.548E+01
DAV:   8    -0.525402282931E+03    0.74761E+01   -0.22797E+01 13616   0.330E+01    0.519E+01
DAV:   9    -0.524042123274E+03    0.13602E+01   -0.60251E+00 13104   0.153E+01    0.619E+01
DAV:  10    -0.524255934682E+03   -0.21381E+00   -0.11142E+00 12160   0.574E+00    0.118E+02
DAV:  11    -0.522397867587E+03    0.18581E+01   -0.88400E+00 13168   0.239E+01    0.362E+01
DAV:  12    -0.522478356172E+03   -0.80489E-01   -0.25849E+00 11456   0.690E+00    0.166E+01
DAV:  13    -0.522480589268E+03   -0.22331E-02   -0.48884E-01 13096   0.349E+00    0.118E+01
DAV:  14    -0.522474334069E+03    0.62552E-02   -0.73473E-02 13192   0.138E+00    0.110E+01
DAV:  15    -0.522439214189E+03    0.35120E-01   -0.60039E-02 12232   0.112E+00    0.493E+00
DAV:  16    -0.522421382292E+03    0.17832E-01   -0.47564E-02 12152   0.881E-01    0.290E+00
DAV:  17    -0.522411902689E+03    0.94796E-02   -0.12588E-02 13920   0.819E-01    0.132E+00
DAV:  18    -0.522406121748E+03    0.57809E-02   -0.90658E-03 11640   0.505E-01    0.643E-01
DAV:  19    -0.522400416220E+03    0.57055E-02   -0.64694E-03 11936   0.553E-01    0.849E-01
DAV:  20    -0.522400113689E+03    0.30253E-03   -0.65663E-03 11944   0.338E-01    0.201E-01
DAV:  21    -0.522399974346E+03    0.13934E-03   -0.14720E-03 14864   0.147E-01    0.117E-01
DAV:  22    -0.522399799785E+03    0.17456E-03   -0.27024E-04 12736   0.856E-02    0.706E-02
DAV:  23    -0.522399524534E+03    0.27525E-03   -0.42528E-04 12072   0.162E-01    0.383E-02
DAV:  24    -0.522399525382E+03   -0.84820E-06   -0.39924E-04 12088   0.851E-02    0.642E-02
DAV:  25    -0.522399535597E+03   -0.10214E-04   -0.10515E-04 10360   0.407E-02
   1 F= -.52239954E+03 E0= -.52239954E+03  d E =-.159422E-22  mag=    -0.0000
```

This is critic2's table, with the atoms in order of atomic number. Volumes are in bohr³, each of 0.14818 Å³. The last column has the valence electrons in each basin, and the columns cp, ncp and mult, which label the sites, aren't used. Nor are Pop and Lap, the sums of the whole density and its Laplacian, which the cusps spoil.

```
* Integrated atomic properties
# Integrable properties 1 to 4
# Id   cp   ncp   Name  Z   mult     Volume            Pop             Lap          electrons
  1    1    1      O    8   --   1.35806492E+02  9.81045470E+00  3.78409693E+00  7.64660449E+00
  2    2    2      O    8   --   1.02652192E+02  9.63290551E+00  7.12285265E+00  7.60724341E+00
  3    3    3      O    8   --   9.83116548E+01  9.69158270E+00 -2.79411177E-01  7.66628942E+00
  4    4    4      O    8   --   8.92371304E+01  9.65904167E+00  2.37288895E+00  7.63839611E+00
  5    5    4      O    8   --   8.92401868E+01  9.65904903E+00  1.38894005E-01  7.63840736E+00
  6    6    3      O    8   --   9.83122837E+01  9.69158437E+00  1.18251362E+00  7.66629532E+00
  7    7    3      O    8   --   9.83117827E+01  9.69158388E+00 -1.39614001E+00  7.66629324E+00
  8    8    4      O    8   --   8.92383797E+01  9.65905533E+00  2.84230193E+00  7.63840882E+00
  9    9    5      O    8   --   8.90891134E+01  9.67736239E+00  2.84890313E+00  7.63828707E+00
  10   10   6      O    8   --   9.85135305E+01  9.70224003E+00 -9.97843536E-01  7.66617638E+00
  11   11   6      O    8   --   9.85144747E+01  9.70224657E+00  2.36683328E+00  7.66618562E+00
  12   12   5      O    8   --   8.90908008E+01  9.67735221E+00  1.87978203E-01  7.63828535E+00
  13   13   5      O    8   --   8.90878537E+01  9.67734496E+00  2.59183928E+00  7.63827459E+00
  14   14   6      O    8   --   9.85136720E+01  9.70223609E+00 -5.53012323E-01  7.66617927E+00
  15   15   7      O    8   --   1.35722622E+02  9.81052294E+00  4.15004939E+00  7.64649680E+00
  16   16   2      O    8   --   1.02652235E+02  9.63290439E+00  7.12291946E+00  7.60724391E+00
  17   17   6      O    8   --   9.85137205E+01  9.70223685E+00 -5.53098679E-01  7.66618007E+00
  18   18   5      O    8   --   8.90878700E+01  9.67734531E+00  2.59190440E+00  7.63827501E+00
  19   19   5      O    8   --   8.90908928E+01  9.67735312E+00  1.87772881E-01  7.63828645E+00
  20   20   6      O    8   --   9.85143540E+01  9.70224469E+00  2.36742057E+00  7.66618413E+00
  21   21   6      O    8   --   9.85136612E+01  9.70224088E+00 -9.97979566E-01  7.66617774E+00
  22   22   5      O    8   --   8.90890872E+01  9.67736129E+00  2.84907682E+00  7.63828773E+00
  23   23   4      O    8   --   8.92384057E+01  9.65905541E+00  2.84207121E+00  7.63840834E+00
  24   24   3      O    8   --   9.83117352E+01  9.69158293E+00 -1.39588382E+00  7.66629276E+00
  25   25   3      O    8   --   9.83124554E+01  9.69158538E+00  1.18184274E+00  7.66629793E+00
  26   26   4      O    8   --   8.92400827E+01  9.65904730E+00  1.39114985E-01  7.63840533E+00
  27   27   4      O    8   --   8.92370904E+01  9.65904104E+00  2.37282710E+00  7.63839549E+00
  28   28   3      O    8   --   9.83115365E+01  9.69158155E+00 -2.79285940E-01  7.66628876E+00
  29   29   8      Al   13  --   2.41654578E+01  1.07512708E+01  1.23202056E+00  5.17798829E-01
  30   30   9      Al   13  --   2.40158235E+01  1.04220814E+01 -6.11607057E+00  5.25982922E-01
  31   31   10     Al   13  --   2.39885764E+01  1.04229661E+01 -6.13885655E+00  5.26200337E-01
  32   32   11     Al   13  --   2.42120599E+01  1.08356800E+01  1.67020444E+00  5.17467483E-01
  33   33   12     Al   13  --   2.15651261E+01  1.07257462E+01  3.62181756E-01  4.83788811E-01
  34   34   13     Al   13  --   2.19793120E+01  1.06680663E+01 -1.41582364E+00  4.77157490E-01
  35   35   14     Al   13  --   2.16996517E+01  1.03966089E+01 -6.45908473E-01  4.78489380E-01
  36   36   15     Al   13  --   2.11671865E+01  1.04544145E+01 -6.55589378E-01  4.85751073E-01
  37   37   11     Al   13  --   2.42119178E+01  1.08356784E+01  1.67003988E+00  5.17465851E-01
  38   38   10     Al   13  --   2.39885234E+01  1.04229658E+01 -6.13889067E+00  5.26199455E-01
  39   39   9      Al   13  --   2.40158809E+01  1.04220826E+01 -6.11601856E+00  5.25982869E-01
  40   40   8      Al   13  --   2.41655931E+01  1.07512726E+01  1.23214452E+00  5.17800448E-01
  41   41   15     Al   13  --   2.11672583E+01  1.04544156E+01 -6.55710408E-01  4.85751741E-01
  42   42   14     Al   13  --   2.16995657E+01  1.03966081E+01 -6.45851397E-01  4.78487957E-01
  43   43   13     Al   13  --   2.19794329E+01  1.06680682E+01 -1.41589487E+00  4.77158130E-01
  44   44   12     Al   13  --   2.15649872E+01  1.07257454E+01  3.62320535E-01  4.83787106E-01
  45   45   16     K    19  --   1.26656471E+02  2.20820695E+01 -3.25828321E+00  8.15483333E+00
  46   46   17     K    19  --   1.26275264E+02  2.20815650E+01 -4.02707788E+00  8.15434677E+00
  47   47   18     Gd   64  --   1.07400524E+02  6.02804669E+01 -7.04515838E+00  1.57515023E+01
  48   48   18     Gd   64  --   1.07400498E+02  6.02804694E+01 -7.04522421E+00  1.57515021E+01
------------------------------------------------------------------------------------------------
  Sum                            3.56107441E+03  6.05346384E+02 -7.58983987E-11  2.70000001E+02
```

critic2 took 14.5 s, reading the grids included, with 16 threads (AMD EPYC).

The basins hold 270.000 of the cell's 270 valence electrons, and fill 527.70 of its 527.70 Å³. An atom's charge is the valence count that the calculation gives it, less the electrons N in its basin. Its radius is that of a sphere of the basin's volume.

The moments are sums of VASP's spin density in soft-edged spheres round the atoms, as large as can be without overlapping (radii Gd 1.12 Å). They miss the spin between the spheres, so they can lie below VASP's projected moments.

| Site | Atoms | Fractional position | Valence | N | Charge (e) | Volume (Å³) | Radius (Å) | Moment in a sphere (μB) |
| --- | --- | --- | --- | --- | --- | --- | --- | --- |
| K1 | 1 | 0.667 0.333 0.500 | 9 | 8.155 | +0.845 | 18.77 | 1.65 | 0.00 |
| K2 | 1 | 0.333 0.667 0.000 | 9 | 8.154 | +0.846 | 18.71 | 1.65 | 0.00 |
| Gd | 2 | 0.667 0.333 0.250 | 18 | 15.752 | +2.248 | 15.92 | 1.56 | +6.96, -6.96 |
| Al1 | 2 | 0.000 0.000 0.066 | 3 | 0.518 | +2.482 | 3.58 | 0.95 | 0.00, 0.00 |
| Al2 | 2 | 0.000 0.000 0.317 | 3 | 0.526 | +2.474 | 3.56 | 0.95 | 0.00, 0.00 |
| Al3 | 2 | 0.000 0.000 0.183 | 3 | 0.526 | +2.474 | 3.55 | 0.95 | 0.00, 0.00 |
| Al4 | 2 | 0.000 0.000 0.434 | 3 | 0.517 | +2.482 | 3.59 | 0.95 | 0.00, 0.00 |
| Al5 | 2 | 0.667 0.333 0.126 | 3 | 0.484 | +2.516 | 3.20 | 0.91 | 0.00, 0.00 |
| Al6 | 2 | 0.333 0.667 0.369 | 3 | 0.477 | +2.523 | 3.26 | 0.92 | 0.00, 0.00 |
| Al7 | 2 | 0.333 0.667 0.132 | 3 | 0.478 | +2.522 | 3.22 | 0.92 | 0.00, 0.00 |
| Al8 | 2 | 0.667 0.333 0.372 | 3 | 0.486 | +2.514 | 3.14 | 0.91 | 0.00, 0.00 |
| O1 | 1 | 0.000 0.000 0.500 | 6 | 7.647 | -1.647 | 20.12 | 1.69 | 0.00 |
| O2 | 2 | 0.000 0.000 0.250 | 6 | 7.607 | -1.607 | 15.21 | 1.54 | -0.02, +0.02 |
| O3 | 6 | 0.334 0.994 0.093 | 6 | 7.666 | -1.666 | 14.57 | 1.52 | 0.00, 0.00, 0.00, 0.00, 0.00, 0.00 |
| O4 | 6 | 0.991 0.633 0.326 | 6 | 7.638 | -1.638 | 13.22 | 1.47 | -0.01, -0.01, -0.01, +0.01, +0.01, +0.01 |
| O5 | 6 | 0.643 0.011 0.174 | 6 | 7.638 | -1.638 | 13.20 | 1.47 | -0.01, -0.01, -0.01, +0.01, +0.01, +0.01 |
| O6 | 6 | 0.001 0.338 0.407 | 6 | 7.666 | -1.666 | 14.60 | 1.52 | 0.00, 0.00, 0.00, 0.00, 0.00, 0.00 |
| O7 | 1 | 0.000 0.000 0.000 | 6 | 7.646 | -1.646 | 20.11 | 1.69 | 0.00 |

For an error bar the charges were found again in r²SCAN+U with lighter settings: 500 eV, a 3×3×1 mesh, a grid of 72×72×360 points and no rVV10.

```
* Integrated atomic properties
# Integrable properties 1 to 4
# Id   cp   ncp   Name  Z   mult     Volume            Pop             Lap          electrons
  1    1    1      O    8   --   1.35589712E+02  9.97981347E+00  8.26716283E+00  7.64295446E+00
  2    2    2      O    8   --   1.02550695E+02  9.86711838E+00  1.45336273E+02  7.60556096E+00
  3    3    3      O    8   --   9.81424592E+01  9.66120036E+00  1.94088747E+00  7.66423134E+00
  4    4    4      O    8   --   8.91327579E+01  9.64431294E+00 -1.12862414E+01  7.63716867E+00
  5    5    4      O    8   --   8.91278639E+01  9.64419374E+00  4.00080474E+00  7.63706488E+00
  6    6    3      O    8   --   9.81647463E+01  9.66116856E+00  2.81837609E+00  7.66419865E+00
  7    7    3      O    8   --   9.81733835E+01  9.66125731E+00  2.32425628E+00  7.66428600E+00
  8    8    4      O    8   --   8.91353967E+01  9.64433918E+00 -1.18535370E+01  7.63719812E+00
  9    9    5      O    8   --   8.89737045E+01  9.62871521E+00 -1.00588624E+01  7.63702053E+00
  10   10   6      O    8   --   9.83968920E+01  9.66770680E+00  3.44176529E+00  7.66423241E+00
  11   11   6      O    8   --   9.83764420E+01  9.66766445E+00  1.82331599E+00  7.66419230E+00
  12   12   5      O    8   --   8.89749045E+01  9.62864341E+00  3.84118304E+00  7.63694802E+00
  13   13   5      O    8   --   8.89916430E+01  9.62881067E+00 -1.01089648E+01  7.63711308E+00
  14   14   6      O    8   --   9.83772902E+01  9.66766456E+00  8.62944549E-01  7.66419748E+00
  15   15   7      O    8   --   1.35603879E+02  9.98016738E+00  8.82017883E+00  7.64316547E+00
  16   16   2      O    8   --   1.02550679E+02  9.86711827E+00  1.45332007E+02  7.60556086E+00
  17   17   6      O    8   --   9.83920353E+01  9.66771384E+00  5.40305457E-01  7.66424635E+00
  18   18   5      O    8   --   8.89771989E+01  9.62875026E+00 -1.01403227E+01  7.63704835E+00
  19   19   5      O    8   --   8.89741093E+01  9.62863216E+00  3.76144911E+00  7.63694494E+00
  20   20   6      O    8   --   9.83847300E+01  9.66763321E+00  2.04613210E+00  7.66416199E+00
  21   21   6      O    8   --   9.83740035E+01  9.66768984E+00  3.47638709E+00  7.66421497E+00
  22   22   5      O    8   --   8.89889302E+01  9.62878691E+00 -1.00095138E+01  7.63708832E+00
  23   23   4      O    8   --   8.91308116E+01  9.64427676E+00 -1.13406743E+01  7.63714000E+00
  24   24   3      O    8   --   9.81532329E+01  9.66122297E+00  2.42077568E+00  7.66425261E+00
  25   25   3      O    8   --   9.81511507E+01  9.66120004E+00  2.70301904E+00  7.66422938E+00
  26   26   4      O    8   --   8.91251115E+01  9.64419884E+00  3.54457593E+00  7.63706173E+00
  27   27   4      O    8   --   8.91400812E+01  9.64436979E+00 -1.12720284E+01  7.63722955E+00
  28   28   3      O    8   --   9.81760566E+01  9.66120194E+00  1.99889678E+00  7.66423270E+00
  29   29   8      Al   13  --   2.44030130E+01  1.12786558E+01 -6.15386410E+00  5.22475322E-01
  30   30   9      Al   13  --   2.42109170E+01  1.20251680E+01  1.42567246E+01  5.30190293E-01
  31   31   10     Al   13  --   2.41806887E+01  1.20067881E+01  1.41883264E+01  5.30329672E-01
  32   32   11     Al   13  --   2.44549004E+01  1.14500797E+01 -7.53897694E+00  5.22192710E-01
  33   33   12     Al   13  --   2.17051817E+01  1.03390960E+01 -1.82171555E+00  4.86682917E-01
  34   34   13     Al   13  --   2.21192101E+01  1.19503142E+01  3.73644361E+00  4.80081186E-01
  35   35   14     Al   13  --   2.18301741E+01  1.03323340E+01  1.80595648E+00  4.81304001E-01
  36   36   15     Al   13  --   2.12911476E+01  1.13394251E+01 -1.76177984E+00  4.88533761E-01
  37   37   11     Al   13  --   2.44549170E+01  1.14500798E+01 -7.49280293E+00  5.22192872E-01
  38   38   10     Al   13  --   2.41807072E+01  1.20067882E+01  1.42325112E+01  5.30329776E-01
  39   39   9      Al   13  --   2.42109004E+01  1.20251680E+01  1.42107433E+01  5.30190210E-01
  40   40   8      Al   13  --   2.44029933E+01  1.12786556E+01 -6.18756133E+00  5.22475114E-01
  41   41   15     Al   13  --   2.12911043E+01  1.13394249E+01 -1.76378251E+00  4.88533501E-01
  42   42   14     Al   13  --   2.18303000E+01  1.03323350E+01  1.80373086E+00  4.81305066E-01
  43   43   13     Al   13  --   2.21190549E+01  1.19503134E+01  3.75070191E+00  4.80080323E-01
  44   44   12     Al   13  --   2.17052907E+01  1.03390967E+01 -1.82400436E+00  4.86683632E-01
  45   45   16     K    19  --   1.26820996E+02  2.65377080E+01 -8.43784702E+00  8.15261475E+00
  46   46   17     K    19  --   1.26473241E+02  2.65374991E+01 -8.10853988E+00  8.15245801E+00
  47   47   18     Gd   64  --   1.07579878E+02  1.24166499E+02 -1.40066918E+02  1.57491988E+01
  48   48   18     Gd   64  --   1.07579891E+02  1.24166499E+02 -1.40057897E+02  1.57491989E+01
------------------------------------------------------------------------------------------------
  Sum                            3.56107441E+03  7.54157500E+02 -1.23066002E-10  2.69999995E+02
```

critic2 took 5.2 s, reading the grids included, with 16 threads (AMD EPYC).

Then they were found with those settings in the hybrid HSE06, with no U.

```
       N       E                     dE             d eps       ncg     rms          rms(c)
DAV:   1    -0.465991728354E+03   -0.46599E+03   -0.64934E+00  2560   0.110E+01    0.651E+01
DAV:   2    -0.466036586715E+03   -0.44858E-01   -0.52607E-01  3392   0.333E+00    0.525E+01
DAV:   3    -0.466022663506E+03    0.13923E-01   -0.71887E-02  3232   0.125E+00    0.370E+01
DAV:   4    -0.466019005283E+03    0.36582E-02   -0.18577E-02  3184   0.572E-01    0.273E+01
DAV:   5    -0.466016998724E+03    0.20066E-02   -0.26917E-03  2016   0.216E-01    0.203E+01
DAV:   6    -0.466015797724E+03    0.12010E-02   -0.11215E-03  1760   0.171E-01    0.152E+01
DAV:   7    -0.466015199249E+03    0.59847E-03   -0.91524E-04  1552   0.155E-01    0.113E+01
DAV:   8    -0.466014916135E+03    0.28311E-03   -0.61133E-04  1280   0.147E-01    0.845E+00
DAV:   9    -0.466014793918E+03    0.12222E-03   -0.52985E-04  1280   0.136E-01    0.629E+00
DAV:  10    -0.466014752404E+03    0.41514E-04   -0.46518E-04  1152   0.127E-01    0.467E+00
DAV:  11    -0.466014747181E+03    0.52234E-05   -0.35042E-04  1056   0.114E-01    0.346E+00
DAV:  12    -0.466014755220E+03   -0.80386E-05   -0.27678E-04  1152   0.100E-01    0.256E+00
DAV:  13    -0.466014768301E+03   -0.13081E-04   -0.21140E-04  1056   0.897E-02    0.188E+00
DAV:  14    -0.466014780939E+03   -0.12638E-04   -0.16293E-04  1056   0.772E-02
   1 F= -.46601478E+03 E0= -.46601478E+03  d E =-.502876E-14  mag=     0.0000
```

```
* Integrated atomic properties
# Integrable properties 1 to 4
# Id   cp   ncp   Name  Z   mult     Volume            Pop             Lap          electrons
  1    1    1      O    8   --   1.35483595E+02  9.97573688E+00  8.28568989E+00  7.64114162E+00
  2    2    2      O    8   --   1.02586965E+02  9.87029960E+00  1.40983505E+02  7.60854279E+00
  3    3    3      O    8   --   9.80464340E+01  9.65572396E+00  1.92480113E+00  7.65906614E+00
  4    4    4      O    8   --   8.91357142E+01  9.64230410E+00 -1.14503459E+01  7.63496482E+00
  5    5    4      O    8   --   8.91163572E+01  9.64205567E+00  3.48085713E+00  7.63472670E+00
  6    6    3      O    8   --   9.80434836E+01  9.65569093E+00  2.76458717E+00  7.65903175E+00
  7    7    3      O    8   --   9.80506079E+01  9.65576771E+00  2.37843449E+00  7.65910770E+00
  8    8    4      O    8   --   8.91282246E+01  9.64223807E+00 -1.19604545E+01  7.63490262E+00
  9    9    5      O    8   --   8.89757607E+01  9.62667587E+00 -1.04542661E+01  7.63479158E+00
  10   10   6      O    8   --   9.82742511E+01  9.66224856E+00  3.28539359E+00  7.65908154E+00
  11   11   6      O    8   --   9.82680869E+01  9.66217456E+00  1.80543414E+00  7.65901038E+00
  12   12   5      O    8   --   8.89637021E+01  9.62648987E+00  3.47926837E+00  7.63461158E+00
  13   13   5      O    8   --   8.89830525E+01  9.62673633E+00 -1.04329146E+01  7.63484848E+00
  14   14   6      O    8   --   9.82735728E+01  9.66223332E+00  6.04916405E-01  7.65907375E+00
  15   15   7      O    8   --   1.35495664E+02  9.97619696E+00  8.74266205E+00  7.64141582E+00
  16   16   2      O    8   --   1.02586928E+02  9.87029948E+00  1.40982907E+02  7.60854281E+00
  17   17   6      O    8   --   9.82735851E+01  9.66223346E+00  6.04914031E-01  7.65907397E+00
  18   18   5      O    8   --   8.89830530E+01  9.62673648E+00 -1.04330095E+01  7.63484849E+00
  19   19   5      O    8   --   8.89636903E+01  9.62648987E+00  3.47945326E+00  7.63461149E+00
  20   20   6      O    8   --   9.82680675E+01  9.66217451E+00  1.80545668E+00  7.65901048E+00
  21   21   6      O    8   --   9.82742675E+01  9.66224874E+00  3.28538138E+00  7.65908181E+00
  22   22   5      O    8   --   8.89757528E+01  9.62667577E+00 -1.04542805E+01  7.63479149E+00
  23   23   4      O    8   --   8.91282429E+01  9.64223778E+00 -1.19604943E+01  7.63490253E+00
  24   24   3      O    8   --   9.80506074E+01  9.65576765E+00  2.37844765E+00  7.65910767E+00
  25   25   3      O    8   --   9.80434709E+01  9.65569072E+00  2.76459464E+00  7.65903174E+00
  26   26   4      O    8   --   8.91163488E+01  9.64205572E+00  3.48100819E+00  7.63472679E+00
  27   27   4      O    8   --   8.91356873E+01  9.64230402E+00 -1.14504657E+01  7.63496475E+00
  28   28   3      O    8   --   9.80464482E+01  9.65572391E+00  1.92479606E+00  7.65906617E+00
  29   29   8      Al   13  --   2.45450249E+01  1.12883707E+01 -6.12032022E+00  5.31754733E-01
  30   30   9      Al   13  --   2.42563896E+01  1.20333502E+01  1.43485666E+01  5.37683344E-01
  31   31   10     Al   13  --   2.42265288E+01  1.20149946E+01  1.42023815E+01  5.37846775E-01
  32   32   11     Al   13  --   2.45975747E+01  1.14597998E+01 -7.49440999E+00  5.31471695E-01
  33   33   12     Al   13  --   2.18100319E+01  1.03504453E+01 -1.76946336E+00  4.97440668E-01
  34   34   13     Al   13  --   2.22356056E+01  1.19619359E+01  3.68877194E+00  4.91031305E-01
  35   35   14     Al   13  --   2.19423759E+01  1.03439725E+01  1.77505135E+00  4.92304013E-01
  36   36   15     Al   13  --   2.13892967E+01  1.13508793E+01 -1.56820939E+00  4.99374735E-01
  37   37   11     Al   13  --   2.45975725E+01  1.14597999E+01 -7.49441302E+00  5.31471642E-01
  38   38   10     Al   13  --   2.42265288E+01  1.20149946E+01  1.42023735E+01  5.37846681E-01
  39   39   9      Al   13  --   2.42563896E+01  1.20333503E+01  1.43485696E+01  5.37683406E-01
  40   40   8      Al   13  --   2.45450306E+01  1.12883709E+01 -6.12032349E+00  5.31754879E-01
  41   41   15     Al   13  --   2.13892941E+01  1.13508790E+01 -1.56821743E+00  4.99374327E-01
  42   42   14     Al   13  --   2.19423753E+01  1.03439725E+01  1.77505272E+00  4.92303986E-01
  43   43   13     Al   13  --   2.22356044E+01  1.19619359E+01  3.68878183E+00  4.91031226E-01
  44   44   12     Al   13  --   2.18100294E+01  1.03504451E+01 -1.76946802E+00  4.97440387E-01
  45   45   16     K    19  --   1.27199737E+02  2.65329461E+01 -8.38114309E+00  8.14966333E+00
  46   46   17     K    19  --   1.26860293E+02  2.65327848E+01 -8.03607374E+00  8.14949318E+00
  47   47   18     Gd   64  --   1.07168513E+02  1.24136484E+02 -1.33777155E+02  1.57184732E+01
  48   48   18     Gd   64  --   1.07168589E+02  1.24136481E+02 -1.33776630E+02  1.57184738E+01
------------------------------------------------------------------------------------------------
  Sum                            3.56107441E+03  7.54159403E+02 -6.67910172E-11  2.69999995E+02
```

The error bar is the root of the sum of the squares of the two changes in each element's mean. It covers the settings and the choice between these two functionals, and not the choice of how to divide space.

| Element | First run (e) | Lighter settings (e) | HSE06 (e) | ± |
| --- | --- | --- | --- | --- |
| K | +0.845 | +0.847 | +0.850 | 0.004 |
| Gd | +2.248 | +2.251 | +2.281 | 0.031 |
| Al | +2.498 | +2.495 | +2.485 | 0.010 |
| O | -1.649 | -1.647 | -1.644 | 0.004 |

Hirshfeld's rule divides space otherwise. It shares the density at each point among the atoms in proportion to their free, neutral densities, and usually gives smaller charges. Here it was applied to the smooth valence density of the first run.

```
* Integrated atomic properties
# Integrable properties 1 to 4
# Id   cp   ncp   Name  Z   mult     Volume            Pop             Lap          electrons
  1    1    1      O    8   --   6.12817345E+01  8.54091559E+00 -2.86515213E+00  6.35718277E+00
  2    2    2      O    8   --   5.17066337E+01  8.33765785E+00 -3.05636676E+00  6.29221193E+00
  3    3    3      O    8   --   5.06050796E+01  8.32412074E+00 -3.22652739E+00  6.28118203E+00
  4    4    4      O    8   --   4.79383797E+01  8.31259033E+00 -3.25301306E+00  6.27810391E+00
  5    5    4      O    8   --   4.79383339E+01  8.31259142E+00 -3.25301737E+00  6.27810221E+00
  6    6    3      O    8   --   5.06050226E+01  8.32411447E+00 -3.22668338E+00  6.28117953E+00
  7    7    3      O    8   --   5.06050292E+01  8.32411322E+00 -3.22551611E+00  6.28117843E+00
  8    8    4      O    8   --   4.79383275E+01  8.31258728E+00 -3.25277982E+00  6.27810040E+00
  9    9    5      O    8   --   4.78103765E+01  8.33092066E+00 -3.25642869E+00  6.27798621E+00
  10   10   6      O    8   --   5.07798202E+01  8.33437139E+00 -3.22748446E+00  6.28071072E+00
  11   11   6      O    8   --   5.07798276E+01  8.33436965E+00 -3.22687223E+00  6.28071093E+00
  12   12   5      O    8   --   4.78103912E+01  8.33092032E+00 -3.25643216E+00  6.27798704E+00
  13   13   5      O    8   --   4.78104143E+01  8.33092024E+00 -3.25649449E+00  6.27799021E+00
  14   14   6      O    8   --   5.07799012E+01  8.33436813E+00 -3.22777656E+00  6.28071367E+00
  15   15   7      O    8   --   6.11524203E+01  8.54050397E+00 -2.86376036E+00  6.35638033E+00
  16   16   2      O    8   --   5.17066337E+01  8.33765557E+00 -3.05636582E+00  6.29221212E+00
  17   17   6      O    8   --   5.07799012E+01  8.33436722E+00 -3.22777559E+00  6.28071334E+00
  18   18   5      O    8   --   4.78104143E+01  8.33091933E+00 -3.25649234E+00  6.27798958E+00
  19   19   5      O    8   --   4.78103912E+01  8.33091918E+00 -3.25643129E+00  6.27798709E+00
  20   20   6      O    8   --   5.07798276E+01  8.33436964E+00 -3.22687366E+00  6.28071145E+00
  21   21   6      O    8   --   5.07798202E+01  8.33437023E+00 -3.22748352E+00  6.28071064E+00
  22   22   5      O    8   --   4.78103765E+01  8.33091767E+00 -3.25642589E+00  6.27798575E+00
  23   23   4      O    8   --   4.79383275E+01  8.31258811E+00 -3.25278093E+00  6.27810187E+00
  24   24   3      O    8   --   5.06050292E+01  8.32411348E+00 -3.22551586E+00  6.28117897E+00
  25   25   3      O    8   --   5.06050226E+01  8.32411167E+00 -3.22668071E+00  6.28117951E+00
  26   26   4      O    8   --   4.79383339E+01  8.31259072E+00 -3.25301704E+00  6.27810262E+00
  27   27   4      O    8   --   4.79383797E+01  8.31259066E+00 -3.25301402E+00  6.27810511E+00
  28   28   3      O    8   --   5.06050796E+01  8.32412056E+00 -3.22652751E+00  6.28118272E+00
  29   29   8      Al   13  --   1.11692343E+02  1.28185492E+01  4.64982629E+00  2.62816035E+00
  30   30   9      Al   13  --   8.86346554E+01  1.24912159E+01  4.61360720E+00  2.64065497E+00
  31   31   10     Al   13  --   8.84824609E+01  1.24920944E+01  4.61161185E+00  2.64103890E+00
  32   32   11     Al   13  --   1.12198688E+02  1.29024142E+01  4.65189693E+00  2.62708937E+00
  33   33   12     Al   13  --   8.33333169E+01  1.28843335E+01  5.08434772E+00  2.67524998E+00
  34   34   13     Al   13  --   8.62941033E+01  1.28077924E+01  5.12296552E+00  2.64493064E+00
  35   35   14     Al   13  --   8.29928837E+01  1.25535874E+01  5.15731381E+00  2.66511468E+00
  36   36   15     Al   13  --   7.91649350E+01  1.26374019E+01  5.13515364E+00  2.70340552E+00
  37   37   11     Al   13  --   1.12198688E+02  1.29024165E+01  4.65189232E+00  2.62709130E+00
  38   38   10     Al   13  --   8.84824609E+01  1.24920971E+01  4.61160849E+00  2.64103975E+00
  39   39   9      Al   13  --   8.86346554E+01  1.24912156E+01  4.61360836E+00  2.64065219E+00
  40   40   8      Al   13  --   1.11692343E+02  1.28185482E+01  4.64982972E+00  2.62815824E+00
  41   41   15     Al   13  --   7.91649350E+01  1.26374018E+01  5.13515499E+00  2.70340409E+00
  42   42   14     Al   13  --   8.29928837E+01  1.25535898E+01  5.15730903E+00  2.66511540E+00
  43   43   13     Al   13  --   8.62941033E+01  1.28077923E+01  5.12296852E+00  2.64492785E+00
  44   44   12     Al   13  --   8.33333169E+01  1.28843360E+01  5.08434379E+00  2.67525070E+00
  45   45   16     K    19  --   1.62508174E+02  2.25377229E+01  1.36702668E+00  8.57895051E+00
  46   46   17     K    19  --   1.61867796E+02  2.25436860E+01  1.39550889E+00  8.58515880E+00
  47   47   18     Gd   64  --   1.81231217E+02  6.17607432E+01  4.40185781E+00  1.71893634E+01
  48   48   18     Gd   64  --   1.81231217E+02  6.17607469E+01  4.40185758E+00  1.71893636E+01
------------------------------------------------------------------------------------------------
  Sum                            3.56107441E+03  6.05346384E+02  2.17159624E-11  2.70000001E+02
```

critic2 took 50.0 s, reading the grids included, with 16 threads (AMD EPYC).

| Element | Valence | Mean N | Hirshfeld charge (e) | Bader charge (e) |
| --- | --- | --- | --- | --- |
| K | 9 | 8.582 | +0.418 | +0.845 |
| Gd | 18 | 17.189 | +0.811 | +2.248 |
| Al | 3 | 2.653 | +0.347 | +2.498 |
| O | 6 | 6.286 | -0.286 | -1.649 |

The nominal charges are oxidation states that were assumed with the composition, and not calculated, so they need not be this structure's. Against them the mean Bader charges are K +0.85 for +1 (85%), Gd +2.25 for +3 (75%), Al +2.50 for +3 (83%) and O -1.65 for -2 (82%).

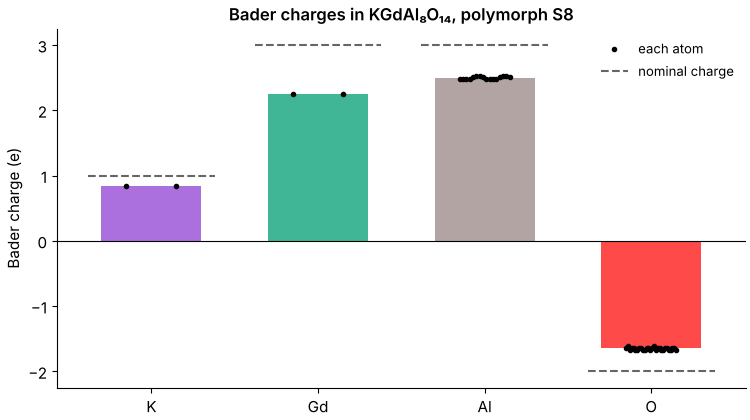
The Bader charge of each atom (dots) and each element's mean (bars), with the assumed nominal charges (dashed).

Neighbours are pairs with no third atom in the sphere that they span, and within 1.2 times either atom's nearest distance, with each distance scaled by the two covalent radii. A contact with under a fifth of the density of the densest one between the same elements is left out, as is one whose line dips twice. Along each pair's straight line the density of all electrons was interpolated, and its least value found. That lies close to the bond critical point of an unbent bond. It is low where closed shells touch, and higher where electrons are shared. Its place divides the distance into two radii.

| Pair | Distance (Å) | In the cell | Least density (e/Å³) | First radius (Å) | Second radius (Å) |
| --- | --- | --- | --- | --- | --- |
| Al1–O7 | 1.719 | 2 | 0.725 | 0.74 | 0.98 |
| Al4–O1 | 1.721 | 2 | 0.722 | 0.74 | 0.98 |
| Al3–O2 | 1.728 | 2 | 0.703 | 0.74 | 0.98 |
| Al2–O2 | 1.730 | 2 | 0.700 | 0.74 | 0.99 |
| Al1–O3 | 1.772 | 6 | 0.648 | 0.74 | 1.03 |
| Al2–O4 | 1.772 | 6 | 0.661 | 0.74 | 1.03 |
| Al3–O5 | 1.772 | 6 | 0.662 | 0.74 | 1.03 |
| Al4–O6 | 1.773 | 6 | 0.647 | 0.74 | 1.03 |
| Al5–O3 | 1.848 | 6 | 0.535 | 0.78 | 1.07 |
| Al8–O6 | 1.852 | 6 | 0.529 | 0.78 | 1.07 |
| Al6–O6 | 1.879 | 6 | 0.493 | 0.79 | 1.09 |
| Al7–O3 | 1.885 | 6 | 0.486 | 0.79 | 1.09 |
| Al7–O5 | 1.928 | 6 | 0.430 | 0.79 | 1.14 |
| Al8–O4 | 1.931 | 6 | 0.430 | 0.79 | 1.14 |
| Al6–O4 | 1.948 | 6 | 0.408 | 0.80 | 1.15 |
| Al5–O5 | 1.953 | 6 | 0.407 | 0.80 | 1.15 |
| Gd–O5 | 2.477 | 6 | 0.306 | 1.29 | 1.19 |
| Gd–O4 | 2.485 | 6 | 0.301 | 1.29 | 1.19 |
| Gd–O2 | 2.798 | 6 | 0.150 | 1.43 | 1.37 |
| K1–O1 | 2.798 | 3 | 0.109 | 1.40 | 1.40 |
| K2–O7 | 2.798 | 3 | 0.108 | 1.40 | 1.40 |
| K2–O3 | 2.879 | 6 | 0.088 | 1.44 | 1.44 |
| K1–O6 | 2.897 | 6 | 0.086 | 1.45 | 1.45 |
| K2–Al1 | 3.284 | 6 | 0.060 | 1.58 | 1.71 |
| K1–Al4 | 3.285 | 6 | 0.059 | 1.58 | 1.71 |
| K1–Al8 | 3.323 | 2 | 0.054 | 1.60 | 1.73 |
| K2–Al7 | 3.425 | 2 | 0.052 | 1.61 | 1.82 |

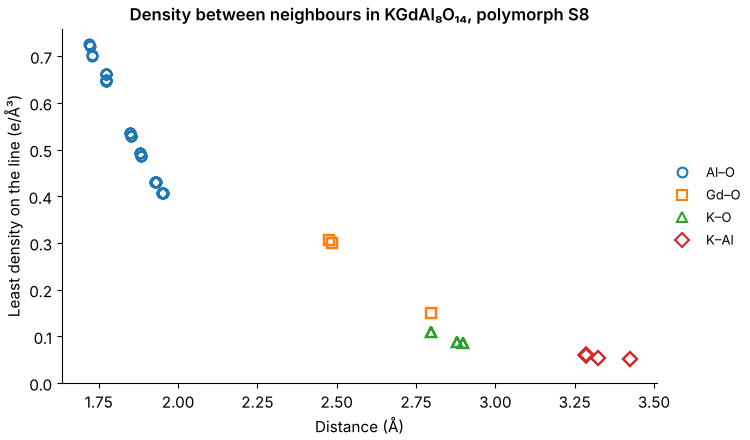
The least electron density on the straight line between each pair of neighbours, against their distance.

This is the density in e/Å³ along the densest contact of each pair of elements, against the share of the way from the first atom to the second.

| Share | Al–O, 1.72 Å | Gd–O, 2.48 Å | K–O, 2.80 Å | K–Al, 3.28 Å |
| --- | --- | --- | --- | --- |
| 0.15 | 28.4 | 38.3 | 4.62 | 3.88 |
| 0.20 | 12.4 | 10.8 | 3.23 | 2.27 |
| 0.25 | 5.15 | 4.84 | 1.89 | 1.07 |
| 0.30 | 2.2 | 2.63 | 0.972 | 0.462 |
| 0.35 | 1.1 | 1.42 | 0.476 | 0.199 |
| 0.40 | 0.763 | 0.755 | 0.238 | 0.0974 |
| 0.45 | 0.741 | 0.44 | 0.137 | 0.0642 |
| 0.50 | 0.884 | 0.318 | 0.109 | 0.0613 |
| 0.55 | 1.16 | 0.319 | 0.129 | 0.0729 |
| 0.60 | 1.58 | 0.417 | 0.2 | 0.0927 |
| 0.65 | 2.19 | 0.631 | 0.343 | 0.117 |
| 0.70 | 3.05 | 1.05 | 0.625 | 0.147 |
| 0.75 | 4.22 | 1.81 | 1.2 | 0.21 |
| 0.80 | 5.67 | 3.12 | 2.29 | 0.539 |
| 0.85 | 7.7 | 5.14 | 4.23 | 2.61 |

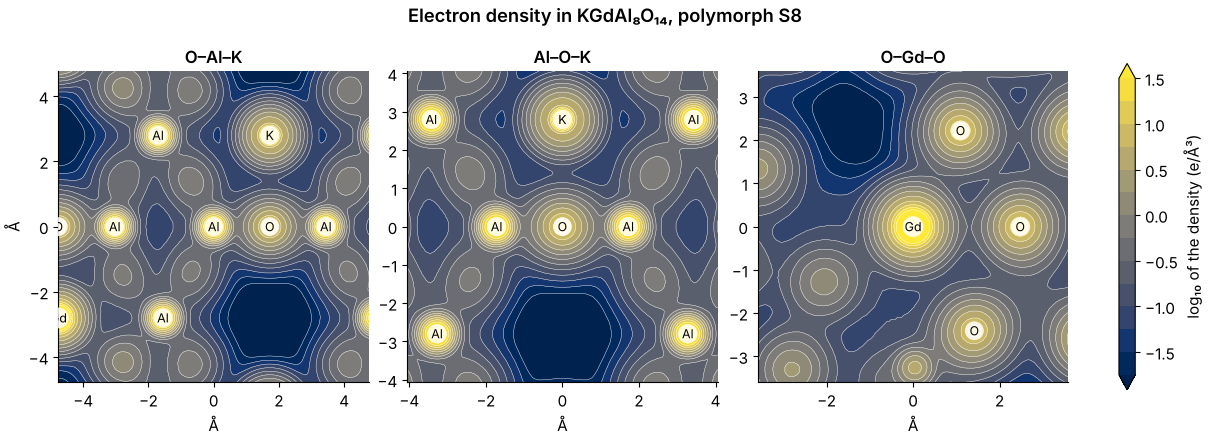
The density of all electrons in planes through O–Al–K, Al–O–K and O–Gd–O, with contours a quarter of a decade apart. Atoms within 0.35 Å of a plane are labelled.

The electron localisation function, ELF, is near 1 where electrons pair, 0.5 in a uniform gas, and near 0 between closed shells. It was found from the smooth valence orbitals, as the mean of the two spins', on a grid of 30×30×160 points, so it is only qualitative near a nucleus, and means nothing inside the cores. These are its values along the same lines.

| Share | Al–O | Gd–O | K–O | K–Al |
| --- | --- | --- | --- | --- |
| 0.25 | 0.17 | 0.81 | 0.87 | 0.84 |
| 0.30 | 0.35 | 0.79 | 0.83 | 0.71 |
| 0.35 | 0.53 | 0.70 | 0.67 | 0.33 |
| 0.40 | 0.66 | 0.49 | 0.29 | 0.06 |
| 0.45 | 0.75 | 0.22 | 0.07 | 0.02 |
| 0.50 | 0.80 | 0.11 | 0.04 | 0.03 |
| 0.55 | 0.84 | 0.17 | 0.10 | 0.05 |
| 0.60 | 0.85 | 0.43 | 0.37 | 0.07 |
| 0.65 | 0.85 | 0.71 | 0.64 | 0.09 |
| 0.70 | 0.84 | 0.82 | 0.77 | 0.09 |
| 0.75 | 0.79 | 0.85 | 0.83 | 0.07 |

| Pair | Mean ELF where the density is least |
| --- | --- |
| Al–O | 0.71 |
| Gd–O | 0.09 |
| K–O | 0.03 |
| K–Al | 0.02 |

Only the outer shell of Al counts in this ELF, which raises it beside that element even where a bond is ionic. A high value there doesn't show covalent bonding.

Its maxima above 0.6 that lie over 0.45 Å from every nucleus mark bonding pairs, lone pairs, or the closed outer shell of an anion or a cation. One this close to a heavy atom can lie inside its core. In a void with almost no density the function is unreliable. Those over 0.5 Å beyond the nearest atom's covalent radius aren't listed. This is the highest beside each site.

| Nearest site | ELF | Fractional position | Distance (Å) | Next nearest | Its distance (Å) |
| --- | --- | --- | --- | --- | --- |
| K1 | 0.88 | 0.600 0.167 0.500 | 0.70 | O1 | 2.44 |
| K2 | 0.88 | 0.433 0.833 0.000 | 0.70 | O7 | 2.44 |
| O2 | 0.87 | 0.000 0.000 0.275 | 0.65 | Al2 | 1.08 |
| O3 | 0.87 | 0.467 0.133 0.100 | 0.69 | Al5 | 1.19 |
| O6 | 0.87 | 0.467 0.133 0.600 | 0.67 | Al8 | 1.21 |
| O5 | 0.87 | 0.233 0.233 0.825 | 0.63 | Al3 | 1.15 |
| O4 | 0.87 | 0.467 0.333 0.338 | 0.63 | Al8 | 1.32 |
| O7 | 0.86 | 0.000 0.000 0.975 | 0.65 | Al1 | 1.07 |
| O1 | 0.86 | 0.000 0.000 0.475 | 0.65 | Al4 | 1.07 |
| Gd | 0.82 | 0.533 0.200 0.750 | 0.65 | O2 | 2.26 |

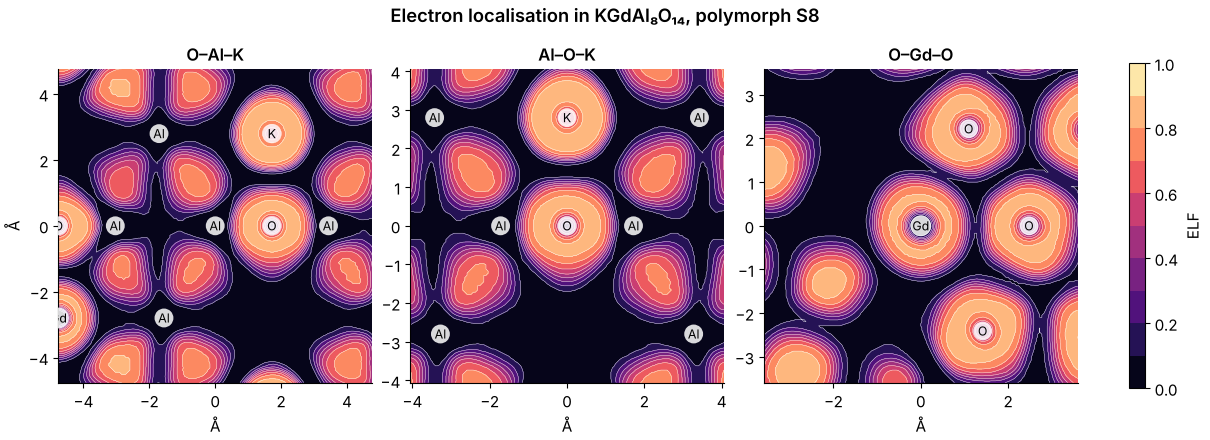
The electron localisation function of the valence electrons in planes through O–Al–K, Al–O–K and O–Gd–O. Atoms within 0.35 Å of a plane are labelled, and values inside their cores mean nothing. Any specks or ragged edges where the density is low are numerical noise.

VASP averages an electron's electrostatic energy in the smooth density over a small sphere round each nucleus. Between atoms of one element, a lower energy tends to bind the core electrons more tightly. It isn't a core level, which also feels exchange and correlation, and the true shape of the atom's own shells inside its sphere. So calculated core levels can split by more or less. These are VASP's values in eV, with the atoms in order of atomic number.

```
 average (electrostatic) potential at core
       1-116.8771       2-117.7340       3-117.0965       4-117.4887       5-117.4887
       6-117.0965       7-117.0964       8-117.4887       9-117.5308      10-117.0573
      11-117.0573      12-117.5308      13-117.5308      14-117.0573      15-116.9146
      16-117.7340      17-117.0573      18-117.5308      19-117.5308      20-117.0573
      21-117.0573      22-117.5308      23-117.4887      24-117.0964      25-117.0964
      26-117.4887      27-117.4887      28-117.0964      29 -75.1546      30 -75.7114
      31 -75.7422      32 -75.1290      33 -75.4909      34 -75.6390      35 -75.6280
      36 -75.3979      37 -75.1290      38 -75.7421      39 -75.7115      40 -75.1546
      41 -75.3979      42 -75.6280      43 -75.6390      44 -75.4909      45 -79.0452
      46 -78.9684      47 -85.6242      48 -85.6242
```

| Site | Energy at the core (eV) | Below the element's mean (eV) | Madelung potential of the Bader charges (V) | Of the nominal charges (V) |
| --- | --- | --- | --- | --- |
| K1 | -79.045 | +0.04 | -9.60 | -12.01 |
| K2 | -78.968 | -0.04 | -9.80 | -12.24 |
| Gd | -85.624 | 0.00 | -20.89 | -26.50 |
| Al1 | -75.155 | -0.33 | -30.79 | -37.67 |
| Al2 | -75.711 | +0.22 | -29.57 | -35.58 |
| Al3 | -75.742 | +0.26 | -29.55 | -35.56 |
| Al4 | -75.129 | -0.36 | -30.81 | -37.68 |
| Al5 | -75.491 | 0.00 | -30.37 | -36.56 |
| Al6 | -75.639 | +0.15 | -30.45 | -36.62 |
| Al7 | -75.628 | +0.14 | -30.46 | -36.64 |
| Al8 | -75.398 | -0.09 | -30.36 | -36.55 |
| O1 | -116.877 | -0.42 | +20.05 | +23.75 |
| O2 | -117.734 | +0.44 | +20.65 | +26.48 |
| O3 | -117.096 | -0.20 | +21.95 | +25.88 |
| O4 | -117.489 | +0.19 | +21.63 | +26.64 |
| O5 | -117.531 | +0.23 | +21.66 | +26.67 |
| O6 | -117.057 | -0.24 | +21.93 | +25.86 |
| O7 | -116.915 | -0.38 | +20.11 | +23.82 |

The Madelung potentials are Ewald sums over point charges at the other nuclei. A higher one binds electrons more tightly, but it leaves out the atom's own charge and the shapes of its neighbours, so it need not follow small shifts. Their energy, E = ½ Σ qV, is -24.15 eV per atom with the Bader charges and -35.44 with the nominal ones.

## Powder patterns and thermal motion of polymorph S8

DFT here is VASP in r²SCAN+rVV10.

The phonons here are calculated in the learned interatomic potential that was used for the structure search.

A powder pattern is how a laboratory would recognise the phase. The lines' places follow from the cell by Bragg's law, λ = 2d sin θ, and their strengths from the structure factor F = Σ f·exp(−2π² g·U·g)·exp(2πi g·r), summed over the atoms. Here g is the reciprocal vector of length 1/d, r an atom's place, U its tensor of mean square displacements, and f its scattering strength. For X-rays f starts at the atomic number and falls with sin θ/λ, and for neutrons it's a fixed length, which doesn't grow with the atomic number. Both come from standard tables for neutral, natural atoms. The wavelength is set to λ = 1.5406 Å (copper Kα₁) throughout.

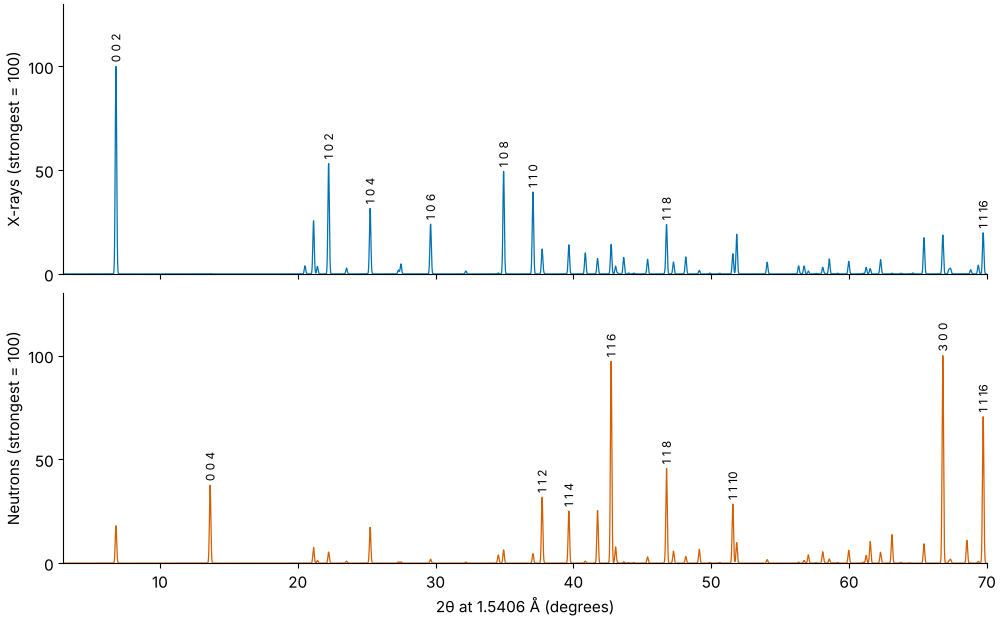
The calculated powder pattern of S8, for X-rays (top) and neutrons (bottom). Lines are given a full width of 0.12°, and some strong peaks are labelled, in the conventional cell of S8, by the reflection that adds the most at their top.

### Polymorph S8

DFT's static cell, in P-6, has a = 4.847, b = 4.847 and c = 25.937 Å, with α = 90.0°, β = 90.0° and γ = 120.0°. No thermal expansion could be calculated for it, so that cell is used, and a warm sample's lines would shift.

Its harmonic phonons in the learned potential aren't all real as interpolated, so no thermal factors are applied, and the lines at high angles are too strong.

#### The strongest X-ray line, worked through

For 0 0 2, d = 12.9687 Å, so 2θ = 6.81° and sin θ/λ = 0.0386 per Å. Each element's sum is over its atoms in the calculated cell of 48, and holds their phases.

| Element | f (electrons) | Sum, real part | Imaginary part |
| --- | --- | --- | --- |
| O | 7.88 | −2.222 | 0.000 |
| Al | 12.66 | −0.416 | 0.000 |
| K | 18.50 | 2.000 | 0.000 |
| Gd | 63.12 | −2.000 | 0.000 |

Adding f times each sum gives |F| = 112.0 electrons. The line's strength is |F|² times the number of equivalent reflections, 2, times the Lorentz and polarisation factor (1 + cos²2θ)/(sin²θ·cos θ) = 563.9. Neutrons have the same form without the factor 1 + cos²2θ.

#### Lines

From 2θ = 3.1° to 70°, 54 distinct reflections reach 1% of the strongest for X-rays or for neutrons. Reflections that overlap are listed apart.

| h k l | d (Å) | 2θ (°) | Equivalents | X-ray F (electrons) | X-ray strength (strongest = 100) | Neutron F (fm) | Neutron strength (strongest = 100) |
| --- | --- | --- | --- | --- | --- | --- | --- |
| 0 0 2 | 12.9687 | 6.81 | 2 | 112.0 | 100.0 | 20.0 | 18.0 |
| 0 0 4 | 6.4843 | 13.65 | 2 | 8.5 | 0.1 | 57.5 | 37.5 |
| 0 0 6 | 4.3229 | 20.53 | 2 | 68.0 | 3.9 | 0.5 | 0.0 |
| 1 0 0 | 4.1975 | 21.15 | 6 | 103.4 | 25.6 | 22.9 | 7.6 |
| 1 0 1 | 4.1436 | 21.43 | 12 | 28.0 | 3.6 | 6.7 | 1.2 |
| 1 0 2 | 3.9936 | 22.24 | 12 | 111.1 | 53.2 | 14.3 | 5.3 |
| 1 0 3 | 3.7760 | 23.54 | 12 | 27.2 | 2.8 | 6.2 | 0.9 |
| 1 0 4 | 3.5237 | 25.25 | 12 | 97.7 | 31.6 | 29.0 | 17.2 |
| 1 0 5 | 3.2631 | 27.31 | 12 | 26.0 | 1.9 | 6.1 | 0.6 |
| 0 0 8 | 3.2422 | 27.49 | 2 | 102.5 | 4.8 | 14.7 | 0.6 |
| 1 0 6 | 3.0114 | 29.64 | 12 | 101.0 | 24.0 | 11.2 | 1.9 |
| 1 0 7 | 2.7779 | 32.20 | 12 | 26.9 | 1.4 | 6.6 | 0.6 |
| 0 0 10 | 2.5937 | 34.55 | 2 | 40.1 | 0.5 | 45.7 | 3.9 |
| 1 0 8 | 2.5659 | 34.94 | 12 | 173.0 | 49.3 | 24.1 | 6.4 |
| 1 1 0 | 2.4235 | 37.07 | 6 | 233.5 | 39.5 | 30.4 | 4.6 |
| 1 1 2 | 2.3822 | 37.73 | 12 | 92.6 | 12.0 | 57.4 | 31.7 |
| 1 1 4 | 2.2701 | 39.67 | 12 | 106.2 | 14.1 | 53.4 | 25.1 |
| 1 0 10 | 2.2065 | 40.87 | 12 | 93.2 | 10.1 | 10.7 | 1.0 |
| 0 0 12 | 2.1614 | 41.76 | 2 | 200.5 | 7.5 | 137.5 | 25.3 |
| 1 1 6 | 2.1139 | 42.74 | 12 | 116.0 | 14.2 | 112.3 | 97.1 |
| 2 0 0 | 2.0988 | 43.06 | 6 | 85.3 | 3.8 | 45.3 | 7.8 |
| 2 0 2 | 2.0718 | 43.65 | 12 | 88.6 | 7.9 | 9.3 | 0.6 |
| 2 0 4 | 1.9968 | 45.38 | 12 | 87.5 | 7.1 | 20.8 | 3.0 |
| 1 1 8 | 1.9411 | 46.76 | 12 | 166.1 | 23.8 | 83.1 | 45.5 |
| 1 0 12 | 1.9216 | 47.26 | 12 | 82.5 | 5.7 | 29.9 | 5.8 |
| 2 0 6 | 1.8880 | 48.16 | 12 | 100.8 | 8.2 | 22.6 | 3.2 |
| 0 0 14 | 1.8527 | 49.14 | 2 | 115.5 | 1.7 | 81.3 | 6.7 |
| 1 1 10 | 1.7708 | 51.57 | 12 | 118.9 | 9.8 | 71.3 | 28.5 |
| 2 0 8 | 1.7618 | 51.85 | 12 | 167.7 | 19.2 | 42.2 | 9.9 |
| 1 0 14 | 1.6949 | 54.06 | 12 | 95.1 | 5.6 | 17.8 | 1.6 |
| 2 0 10 | 1.6315 | 56.35 | 12 | 83.1 | 3.9 | 9.8 | 0.5 |
| 0 0 16 | 1.6211 | 56.74 | 2 | 204.1 | 3.9 | 40.0 | 1.3 |
| 1 1 12 | 1.6131 | 57.05 | 12 | 51.1 | 1.4 | 29.0 | 4.0 |
| 2 1 0 | 1.5865 | 58.09 | 6 | 68.0 | 1.2 | 21.3 | 1.0 |
| 1 2 0 | 1.5865 | 58.09 | 6 | 86.6 | 2.0 | 43.9 | 4.4 |
| 2 1 2 | 1.5748 | 58.57 | 12 | 77.6 | 3.1 | 6.1 | 0.2 |
| 1 2 2 | 1.5748 | 58.57 | 12 | 89.3 | 4.1 | 20.0 | 1.8 |
| 2 1 4 | 1.5411 | 59.98 | 12 | 80.9 | 3.2 | 30.9 | 4.2 |
| 1 2 4 | 1.5411 | 59.98 | 12 | 76.7 | 2.9 | 21.2 | 2.0 |
| 1 0 16 | 1.5122 | 61.25 | 12 | 82.4 | 3.2 | 29.5 | 3.7 |
| 2 0 12 | 1.5057 | 61.54 | 12 | 74.3 | 2.6 | 49.5 | 10.4 |
| 2 1 6 | 1.4894 | 62.29 | 12 | 97.4 | 4.3 | 34.9 | 5.1 |
| 1 2 6 | 1.4894 | 62.29 | 12 | 76.7 | 2.6 | 6.2 | 0.2 |
| 1 1 14 | 1.4718 | 63.12 | 12 | 29.8 | 0.4 | 58.0 | 13.7 |
| 2 1 8 | 1.4251 | 65.44 | 12 | 148.6 | 8.9 | 36.0 | 5.0 |
| 1 2 8 | 1.4251 | 65.44 | 12 | 145.1 | 8.5 | 33.3 | 4.3 |
| 3 0 0 | 1.3992 | 66.81 | 6 | 311.3 | 18.8 | 230.5 | 100.0 |
| 3 0 2 | 1.3911 | 67.25 | 12 | 73.5 | 2.1 | 15.9 | 0.9 |
| 2 0 14 | 1.3889 | 67.37 | 12 | 81.3 | 2.5 | 21.5 | 1.7 |
| 3 0 4 | 1.3677 | 68.56 | 12 | 15.1 | 0.1 | 54.9 | 11.0 |
| 1 0 18 | 1.3629 | 68.83 | 12 | 75.5 | 2.1 | 7.0 | 0.2 |
| 2 1 10 | 1.3534 | 69.38 | 12 | 74.9 | 2.0 | 6.8 | 0.2 |
| 1 2 10 | 1.3534 | 69.38 | 12 | 78.8 | 2.2 | 13.5 | 0.7 |
| 1 1 16 | 1.3474 | 69.74 | 12 | 236.7 | 19.8 | 140.8 | 70.5 |

### Limits

Texture, absorption, anomalous scattering and diffuse scattering are left out. No thermal factors or expansion could be calculated for S8, since too many of its interpolated phonons in the learned potential are imaginary. The neutron pattern is the nuclei's alone, with no magnetic lines. Neutrons are strongly absorbed by natural Gd, and that absorption is left out.

## Optical properties of KGdAl8O14 in polymorph S8

It is one ordered structure, in space group P-6.

#### Set-up

The cell has 48 atoms, and these vectors in Å, which fix the axes x, y and z and all fractional coordinates: a₁ = (4.8469, 0.0000, 0.0000); a₂ = (-2.4234, 4.1975, 0.0000); a₃ = (0.0000, 0.0000, 25.9373). The ground state is that of r²SCAN+rVV10 in VASP, at 600 eV on a 4×4×1 mesh, with 270 valence electrons. A Hubbard U − J of 4.4 eV on the f shell of Gd is added, as calculated in VASP for this composition, from linear response, and the structure is kept as it was relaxed, without a U and with the relaxation's own spins. The spins are in the lowest collinear order that was found for a cell of 48 atoms, with opposed sublattices.

```
       N       E                     dE             d eps       ncg     rms          rms(c)
DAV:   1     0.467347174854E+04    0.46735E+04   -0.12175E+05  3008   0.187E+03
DAV:   2     0.376930947682E+03   -0.42965E+04   -0.39409E+04  4056   0.859E+02
DAV:   3    -0.543696895482E+03   -0.92063E+03   -0.86960E+03  4376   0.345E+02
DAV:   4    -0.633658531388E+03   -0.89962E+02   -0.88082E+02  4872   0.120E+02
DAV:   5    -0.638573041608E+03   -0.49145E+01   -0.48632E+01  5176   0.331E+01
DAV:   6    -0.638875263182E+03   -0.30222E+00   -0.30078E+00  5192   0.729E+00    0.816E+01
DAV:   7    -0.532876283445E+03    0.10600E+03   -0.46059E+01  4520   0.244E+01    0.548E+01
DAV:   8    -0.525415211829E+03    0.74611E+01   -0.22773E+01  5464   0.330E+01    0.519E+01
DAV:   9    -0.524064424786E+03    0.13508E+01   -0.59839E+00  5248   0.152E+01    0.625E+01
DAV:  10    -0.524208431451E+03   -0.14401E+00   -0.11318E+00  5016   0.589E+00    0.118E+02
DAV:  11    -0.522402327220E+03    0.18061E+01   -0.85999E+00  5264   0.235E+01    0.357E+01
DAV:  12    -0.522479641755E+03   -0.77315E-01   -0.25478E+00  4616   0.687E+00    0.158E+01
DAV:  13    -0.522478947596E+03    0.69416E-03   -0.48000E-01  5312   0.348E+00    0.103E+01
DAV:  14    -0.522471038457E+03    0.79091E-02   -0.74397E-02  5344   0.142E+00    0.937E+00
DAV:  15    -0.522436963580E+03    0.34075E-01   -0.61227E-02  4856   0.112E+00    0.438E+00
DAV:  16    -0.522422169020E+03    0.14795E-01   -0.40382E-02  4968   0.787E-01    0.311E+00
DAV:  17    -0.522410665599E+03    0.11503E-01   -0.11985E-02  5280   0.888E-01    0.909E-01
DAV:  18    -0.522405667377E+03    0.49982E-02   -0.11706E-02  4880   0.532E-01    0.712E-01
DAV:  19    -0.522400910115E+03    0.47573E-02   -0.53982E-03  5248   0.519E-01    0.721E-01
DAV:  20    -0.522400313511E+03    0.59660E-03   -0.49700E-03  4984   0.283E-01    0.116E-01
DAV:  21    -0.522400063976E+03    0.24954E-03   -0.14925E-03  5856   0.157E-01    0.816E-02
DAV:  22    -0.522399888134E+03    0.17584E-03   -0.28931E-04  5112   0.997E-02    0.111E-01
DAV:  23    -0.522399729916E+03    0.15822E-03   -0.34387E-04  4624   0.137E-01    0.384E-02
DAV:  24    -0.522399755985E+03   -0.26069E-04   -0.33326E-04  4744   0.736E-02    0.924E-02
DAV:  25    -0.522399758127E+03   -0.21419E-05   -0.18866E-05  2664   0.236E-02
   1 F= -.52239976E+03 E0= -.52239976E+03  d E =-.255036E-22  mag=     0.0000
```

Its density was then held while many empty bands were found on other meshes. ε₂ is the sum of the squared dipoles of all the vertical transitions at each energy, integrated by tetrahedra, and ε₁ follows from it by the Kramers–Kronig relation. This treats electrons and holes as independent, so it has no excitons, no local fields and no transitions that need a phonon. These are the optical run's main settings.

```
ENCUT = 600
NBANDS = 292
ISMEAR = -5
SIGMA = 0.03
ISPIN = 2
LDAU = True
LDAUL = -1 -1 -1 3
LDAUU = 0.0 0.0 0.0 4.4
METAGGA = R2SCAN
LUSE_VDW = True
BPARAM = 11.95
CPARAM = 0.0093
ICHARG = 11
LOPTICS = True
OMEGAMAX = 120
NEDOS = 12001
CSHIFT = 1e-06
```

#### Convergence

On the 4×4×1 mesh VASP's real part begins with the static tensor:

```
  frequency dependent      REAL DIELECTRIC FUNCTION (independent particle, no local field effects) density-density
     E(ev)        X           Y           Z          XY          YZ          ZX
    0.000000    2.878060    2.878060    3.031271   -0.000000    0.000000    0.000000
```

On the 5×5×2 mesh VASP's real part begins with the static tensor:

```
  frequency dependent      REAL DIELECTRIC FUNCTION (independent particle, no local field effects) density-density
     E(ev)        X           Y           Z          XY          YZ          ZX
    0.000000    2.869449    2.869449    3.023594   -0.000000   -0.000000   -0.000000
```

| Mesh | Distinct points | Bands | Complete to (eV) | Least direct gap (eV) | ε₁(0) along x | Along y | Along z | Mean |
| --- | --- | --- | --- | --- | --- | --- | --- | --- |
| 4×4×1 | 4 | 304 | 24.22 | 4.475 | 2.878 | 2.878 | 3.031 | 2.929 |
| 5×5×2 | 10 | 304 | 24.08 | 4.475 | 2.869 | 2.869 | 3.024 | 2.921 |

A run is complete up to its top band's lowest level, measured from the valence top. VASP rounds the number of bands up to suit its processors, so two meshes can have unlike numbers. The finer mesh is the one used from here on. As a check, the static limit was also summed directly from the dipoles at the mesh's points, as ε = 1 + (8π e²/V) Σ w r²/ΔE, where r² is the squared dipole as a mean over x, y and z, with e² = 14.400 eV Å, V = 527.70 Å³ and w each point's weight with its spins. That gives 2.908, against 2.921 from VASP. Up to 22 eV, where both runs are complete, this sum is 2.773 on the coarser mesh and 2.772 on the finer. The table shows how this sum and the oscillator strengths build up with the transitions' energy.

| Up to (eV) | ε₁(0) so far | Electrons' worth of strength |
| --- | --- | --- |
| 5 | 1.001 | 0.01 |
| 6 | 1.042 | 0.50 |
| 7 | 1.134 | 2.03 |
| 8 | 1.298 | 5.57 |
| 9 | 1.465 | 10.19 |
| 10 | 1.624 | 15.70 |
| 11 | 1.764 | 21.61 |
| 12 | 1.893 | 28.12 |
| 14 | 2.139 | 44.03 |
| 16 | 2.357 | 62.83 |
| 18 | 2.544 | 83.32 |
| 20 | 2.682 | 102.40 |
| 22 | 2.772 | 117.49 |
| 24 | 2.824 | 127.99 |
| 26 | 2.858 | 136.10 |
| 28 | 2.882 | 142.83 |
| 30 | 2.897 | 147.36 |
| all | 2.908 | 152.44 |

A complete set of bands would give about the cell's 270 electrons, so 118 are missing, all in transitions above 24.08 eV. One electron's strength at the energy ΔE adds (4π e² ħ²/mV)/ΔE² = 2.61 eV²/ΔE² to the static permittivity. So the permittivity here is too low, by at most 118 × 2.61/24.08² = 0.53, and by less as far as those transitions lie higher.

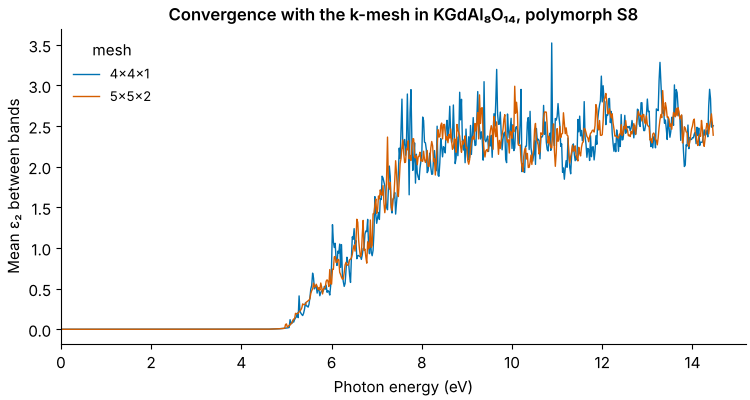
The mean ε₂ of transitions between bands on each k-mesh, as calculated, with no shift and no further smoothing.

#### The gap

The band edges were sought on the finer mesh and in a further run at the held density, at Γ and at the points where the band edges lay without a U. These are VASP's levels in eV round the gap, where the edges and the least direct gap lie. The two spins have the same levels, so either stands for both.

```
 spin component 1
 k-point     1 :       0.0000    0.0000    0.0000
  band No.  band energies     occupation
    134       4.4354      1.00000
    135       4.4354      1.00000
    136       8.9102      0.00000
    137       9.2925      0.00000
```

So r²SCAN+rVV10+U has the valence top at Γ and the conduction bottom at Γ, and its gap is 8.9102 − 4.4354 = 4.475 eV. The least direct gap is 4.475 eV, at Γ.

A semilocal functional tends to make gaps too narrow, so the levels were calculated again in the hybrid HSE06, with no U. A gap needs fewer k-points than a spectrum does. It was run at 500 eV on a 3×3×1 mesh, with the points where the band edges lay without a U added at no weight where the mesh lacks them. r²SCAN+U was run first with the same settings and no rVV10, to give the starting orbitals and a gap to compare with.

```
 spin component 1
 k-point     1 :       0.0000    0.0000    0.0000
  band No.  band energies     occupation
    134       4.4533      1.00000
    135       4.4534      1.00000
    136       9.0116      0.00000
    137       9.3911      0.00000
```

Its gap is 9.0116 − 4.4534 = 4.558 eV, and its least direct gap among these few points 4.558 eV. The hybrid then took these settings and cycles.

```
ENCUT = 500
NBANDS = 160
ISPIN = 2
GGA = PE
LHFCALC = True
HFSCREEN = 0.20787
PRECFOCK = Fast
```

```
       N       E                     dE             d eps       ncg     rms          rms(c)
DAV:   1    -0.465990904351E+03   -0.46599E+03   -0.64580E+00  2592   0.112E+01    0.648E+01
DAV:   2    -0.466037155202E+03   -0.46251E-01   -0.54014E-01  3360   0.328E+00    0.529E+01
DAV:   3    -0.466022849536E+03    0.14306E-01   -0.67585E-02  3104   0.122E+00    0.373E+01
DAV:   4    -0.466019019886E+03    0.38296E-02   -0.17902E-02  3184   0.547E-01    0.275E+01
DAV:   5    -0.466016931641E+03    0.20882E-02   -0.25680E-03  2048   0.223E-01    0.204E+01
DAV:   6    -0.466015703602E+03    0.12280E-02   -0.10793E-03  1792   0.190E-01    0.152E+01
DAV:   7    -0.466015107885E+03    0.59572E-03   -0.91338E-04  1552   0.173E-01    0.114E+01
DAV:   8    -0.466014835363E+03    0.27252E-03   -0.64655E-04  1328   0.162E-01
   1 F= -.46601484E+03 E0= -.46601484E+03  d E =-.256079E-15  mag=     0.0000
```

These are its levels at every point that was run, in spin 1.

```
 spin component 1
 k-point     1 :       0.0000    0.0000    0.0000
  band No.  band energies     occupation
    134       3.6018      1.00000
    135       3.6018      1.00000
    136       9.3389      0.00000
    137       9.6195      0.00000
 k-point     2 :       0.3333    0.0000    0.0000
  band No.  band energies     occupation
    134       3.3773      1.00000
    135       3.4338      1.00000
    136       9.9304      0.00000
    137       9.9860      0.00000
 k-point     3 :       0.3333    0.3333    0.0000
  band No.  band energies     occupation
    134       3.3944      1.00000
    135       3.4518      1.00000
    136       9.6927      0.00000
    137       9.9489      0.00000
```

The valence top lies at Γ and the conduction bottom at Γ, so the gap is 9.3389 − 3.6018 = 5.737 eV. Among these points the least direct gap is 5.737 eV, at Γ. At the same settings the hybrid thus changes the gap by +1.179 eV. Those settings, with no rVV10, a lower cutoff and fewer points, take the gap from r²SCAN+rVV10+U's 4.475 to 4.558 eV, which no error bar here covers. Against the gap of the spectrum's own bands, HSE06's lies 5.7371 − 4.4748 = 1.2623 eV higher. Moving all their empty levels up by that puts their least direct gap at 4.475 + 1.262 = 5.74 eV.

For an error bar both were run again on a 2×2×1 mesh. First r²SCAN+U, then HSE06:

```
 spin component 1
 k-point     1 :       0.0000    0.0000    0.0000
  band No.  band energies     occupation
    134       4.4563      1.00000
    135       4.4564      1.00000
    136       9.0164      0.00000
    137       9.3958      0.00000
```

```
 spin component 1
 k-point     1 :       0.0000    0.0000    0.0000
  band No.  band energies     occupation
    134       3.5993      1.00000
    135       3.5993      1.00000
    136       9.3445      0.00000
    137       9.6236      0.00000
```

Here the gaps are 9.0164 − 4.4564 = 4.560 eV and 9.3445 − 3.5993 = 5.745 eV, so the hybrid's change is +1.185 eV. HSE06's gaps on the two meshes differ by |5.7371 − 5.7452| = 0.0081 eV.

Heavy atoms' orbitals make up part of the band edges, but the run with spin–orbit coupling gave no result, because the electrons didn't settle.

#### Which transitions are allowed

A transition's oscillator strength along an axis is f = ΔE |r|² / (ħ²/2m), with r the dipole between its two states, read from VASP's file WAVEDER. It is added up over degenerate levels, for one spin. ħ²/2m is 3.810 eV Å². Here and below, physical constants are CODATA's. V1 is the highest filled band and C1 the lowest empty one. Here a transition counts as allowed if f reaches 0.05 along some axis, as forbidden if it stays under 0.001, and as weak in between. These are the lowest at the points of the further run, among those from at most the 11 highest filled bands to at most the 7 lowest empty ones, with r²SCAN+rVV10+U's own energies.

At Γ:

| ΔE (eV) | From | To | r² along x, y, z (Å²) | f along x | f along y | f along z | Kind |
| --- | --- | --- | --- | --- | --- | --- | --- |
| 4.475 | V1+2 (O p 99%) | C1 (Gd d 53%, O p 17% and O s 15%) | 0.0092, 0.0092, 0.0000 | 0.0108 | 0.0108 | 0.0000 | weak |
| 4.531 | V3+4 (O p 98%) | C1 (Gd d 53%, O p 17% and O s 15%) | 0.0049, 0.0049, 0.0000 | 0.0059 | 0.0059 | 0.0000 | weak |
| 4.575 | V5+6 (O p 98%) | C1 (Gd d 53%, O p 17% and O s 15%) | 0.0065, 0.0065, 0.0000 | 0.0078 | 0.0078 | 0.0000 | weak |
| 4.632 | V7+8 (O p 98%) | C1 (Gd d 53%, O p 17% and O s 15%) | 0.0046, 0.0046, 0.0000 | 0.0056 | 0.0055 | 0.0000 | weak |
| 4.857 | V1+2 (O p 99%) | C2 (Gd f 43%, Gd d 22%, O s 13% and O p 11%) | 0.0172, 0.0172, 0.0000 | 0.0220 | 0.0220 | 0.0000 | weak |
| 4.913 | V3+4 (O p 98%) | C2 (Gd f 43%, Gd d 22%, O s 13% and O p 11%) | 0.0084, 0.0084, 0.0000 | 0.0108 | 0.0108 | 0.0000 | weak |
| 4.958 | V5+6 (O p 98%) | C2 (Gd f 43%, Gd d 22%, O s 13% and O p 11%) | 0.0194, 0.0194, 0.0000 | 0.0252 | 0.0252 | 0.0000 | weak |
| 5.014 | V7+8 (O p 98%) | C2 (Gd f 43%, Gd d 22%, O s 13% and O p 11%) | 0.0133, 0.0133, 0.0000 | 0.0175 | 0.0175 | 0.0000 | weak |
| 5.047 | V9 (O p 97%) | C1 (Gd d 53%, O p 17% and O s 15%) | 0.0000, 0.0000, 0.2788 | 0.0000 | 0.0000 | 0.3693 | allowed |
| 5.210 | V10+11 (O p 96%) | C1 (Gd d 53%, O p 17% and O s 15%) | 0.0148, 0.0148, 0.0000 | 0.0203 | 0.0203 | 0.0000 | weak |

The lowest transition, at Γ, goes from O p 99% to Gd d 53%, O p 17% and O s 15%. It is weak, with f = 0.011 along y. The lowest allowed one at the points listed lies 0.572 eV higher, at Γ.

#### The spectrum

These are rows of VASP's imaginary part, every 0.1 eV and then every 0.5, on the 5×5×2 mesh, from just under the gap, before any shift.

```
  frequency dependent IMAGINARY DIELECTRIC FUNCTION (independent particle, no local field effects) density-density
     E(ev)      X         Y         Z        XY        YZ        ZX
    4.200000    0.000000    0.000000    0.000000    0.000000    0.000000    0.000000
    4.300000    0.000000    0.000000    0.000000    0.000000    0.000000    0.000000
    4.400000    0.000000    0.000000    0.000000    0.000000    0.000000    0.000000
    4.500000    0.000174    0.000174    0.000054   -0.000000    0.000000   -0.000000
    4.600000    0.001320    0.001320    0.000431   -0.000000   -0.000000   -0.000000
    4.700000    0.003066    0.003066    0.002904   -0.000000    0.000000    0.000000
    4.800000    0.004723    0.004723    0.006698   -0.000000    0.000000    0.000000
    4.900000    0.007537    0.007537    0.011007   -0.000000    0.000000    0.000000
    5.000000    0.020735    0.020735    0.020970   -0.000000    0.000000   -0.000000
    5.100000    0.075572    0.075572    0.082947   -0.000000    0.000000    0.000000
    5.200000    0.097937    0.097937    0.549966   -0.000000    0.000000   -0.000000
    5.300000    0.111989    0.111989    0.460558   -0.000000    0.000000    0.000000
    5.400000    0.147728    0.147728    0.618956   -0.000000    0.000000    0.000000
    5.500000    0.179414    0.179414    0.726043   -0.000000    0.000000   -0.000000
    5.600000    0.211614    0.211614    1.378654   -0.000000    0.000000    0.000000
    5.700000    0.314468    0.314468    0.844149   -0.000000    0.000000   -0.000000
    5.800000    0.396601    0.396601    0.440081   -0.000000   -0.000000    0.000000
    5.900000    0.553992    0.553992    0.624762   -0.000000   -0.000000    0.000000
    6.000000    0.536798    0.536798    0.460369   -0.000000    0.000000    0.000000
    6.100000    0.779133    0.779133    0.909157   -0.000000    0.000000    0.000000
    6.200000    0.533822    0.533822    0.995565   -0.000000    0.000000    0.000000
    6.300000    0.594301    0.594301    1.233593   -0.000000    0.000000   -0.000000
    6.400000    0.589922    0.589922    1.477819   -0.000000   -0.000000    0.000000
    6.500000    0.914843    0.914843    1.329152   -0.000000    0.000000   -0.000000
    6.600000    1.018565    1.018565    1.352515   -0.000000    0.000000   -0.000000
    6.700000    1.690006    1.690006    1.132178   -0.000000   -0.000000    0.000000
    6.800000    1.332715    1.332715    0.881692   -0.000000    0.000000    0.000000
    6.900000    1.097045    1.097045    1.054047   -0.000000    0.000000    0.000000
    7.000000    1.035137    1.035137    1.934458   -0.000000    0.000000    0.000000
    7.100000    1.155746    1.155746    2.697218   -0.000000    0.000000   -0.000000
    7.200000    1.149005    1.149005    2.195359   -0.000000    0.000000    0.000000
    7.300000    1.459758    1.459758    2.825704   -0.000000   -0.000000    0.000000
    7.400000    1.564490    1.564490    2.357930   -0.000000    0.000000   -0.000000
    7.500000    1.451360    1.451360    2.498001   -0.000000    0.000000    0.000000
    7.600000    1.415042    1.415042    3.738972   -0.000000    0.000000   -0.000000
    7.700000    1.713906    1.713906    3.651128   -0.000000    0.000000    0.000000
    7.800000    2.004826    2.004826    2.936234   -0.000000    0.000000   -0.000000
    7.900000    1.625110    1.625110    2.646345   -0.000000    0.000000   -0.000000
    8.000000    1.823155    1.823155    2.478218   -0.000000    0.000000    0.000000
    8.100000    1.929318    1.929318    2.281821   -0.000000   -0.000000    0.000000
    8.200000    2.040143    2.040143    2.650258   -0.000000   -0.000000    0.000000
    8.300000    1.788562    1.788562    1.970917   -0.000000    0.000000    0.000000
    8.400000    2.365220    2.365220    2.357381   -0.000000    0.000000    0.000000
    8.500000    2.263451    2.263451    3.458901   -0.000000   -0.000000   -0.000000
    8.600000    2.274283    2.274283    2.869253   -0.000000    0.000000    0.000000
    8.700000    2.237931    2.237931    2.217929   -0.000000    0.000000    0.000000
    8.800000    2.302642    2.302642    2.598978   -0.000000    0.000000    0.000000
    8.900000    2.146629    2.146629    2.655378   -0.000000    0.000000    0.000000
    9.000000    2.221016    2.221016    2.419450   -0.000000   -0.000000    0.000000
    9.100000    2.058444    2.058444    2.617612   -0.000000    0.000000    0.000000
    9.200000    2.309935    2.309935    2.391508   -0.000000    0.000000   -0.000000
    9.300000    2.321836    2.321836    2.936533   -0.000000   -0.000000    0.000000
    9.400000    2.010987    2.010987    2.269239   -0.000000    0.000000    0.000000
    9.500000    2.268028    2.268028    2.360950   -0.000000    0.000000    0.000000
    9.600000    2.482419    2.482419    2.551493   -0.000000    0.000000   -0.000000
    9.700000    1.959899    1.959899    2.500410   -0.000000    0.000000   -0.000000
    9.800000    2.458161    2.458161    2.286290   -0.000000    0.000000    0.000000
    9.900000    2.270659    2.270659    2.527403   -0.000000    0.000000    0.000000
   10.000000    2.276630    2.276630    2.277128   -0.000000    0.000000    0.000000
   10.100000    3.186159    3.186159    2.165483   -0.000000    0.000000   -0.000000
   10.200000    2.027493    2.027493    2.169113   -0.000000    0.000000    0.000000
   10.300000    2.429948    2.429948    2.100692   -0.000000    0.000000    0.000000
   10.400000    1.915811    1.915811    2.026373   -0.000000    0.000000    0.000000
   10.500000    2.415531    2.415531    2.604049   -0.000000    0.000000    0.000000
   10.600000    1.978937    1.978937    2.594425   -0.000000   -0.000000    0.000000
   10.700000    2.383237    2.383237    3.017804   -0.000000   -0.000000   -0.000000
   10.800000    2.141384    2.141384    2.566605   -0.000000    0.000000    0.000000
   10.900000    2.089341    2.089341    2.723236   -0.000000   -0.000000   -0.000000
   11.000000    2.392598    2.392598    3.091483   -0.000000   -0.000000    0.000000
   11.100000    2.464119    2.464119    2.524959   -0.000000    0.000000   -0.000000
   11.200000    2.508823    2.508823    2.603613   -0.000000    0.000000    0.000000
   11.300000    2.095718    2.095718    2.154285   -0.000000    0.000000   -0.000000
   11.400000    2.541297    2.541297    2.091889   -0.000000    0.000000   -0.000000
   11.500000    2.297605    2.297605    2.053513   -0.000000    0.000000    0.000000
   11.600000    2.360759    2.360759    2.530621   -0.000000    0.000000   -0.000000
   11.700000    2.400995    2.400995    2.083812   -0.000000    0.000000    0.000000
   11.800000    2.548672    2.548672    2.434706   -0.000000    0.000000    0.000000
   11.900000    2.715373    2.715373    1.984292   -0.000000    0.000000    0.000000
   12.000000    2.675490    2.675490    1.963764   -0.000000   -0.000000   -0.000000
   12.100000    3.312615    3.312615    2.184088   -0.000000   -0.000000    0.000000
   12.200000    2.755188    2.755188    2.166088   -0.000000   -0.000000    0.000000
   12.300000    2.561425    2.561425    2.107125   -0.000000   -0.000000   -0.000000
   12.400000    2.342725    2.342725    2.364710   -0.000000   -0.000000    0.000000
   12.500000    2.427924    2.427924    2.196610   -0.000000    0.000000   -0.000000
   12.600000    2.481631    2.481631    2.166507   -0.000000    0.000000   -0.000000
   12.700000    2.730942    2.730942    2.203675   -0.000000   -0.000000   -0.000000
   12.800000    2.912368    2.912368    2.157439   -0.000000    0.000000    0.000000
   12.900000    2.941648    2.941648    2.074326   -0.000000    0.000000    0.000000
   13.000000    2.806573    2.806573    1.952517   -0.000000   -0.000000    0.000000
   13.100000    2.371302    2.371302    1.977912   -0.000000   -0.000000    0.000000
   13.200000    2.422030    2.422030    2.150449   -0.000000    0.000000    0.000000
   13.300000    2.868792    2.868792    2.296863   -0.000000    0.000000   -0.000000
   13.400000    3.090655    3.090655    2.483677   -0.000000   -0.000000   -0.000000
   13.500000    2.571499    2.571499    2.310259   -0.000000   -0.000000   -0.000000
   13.600000    2.860536    2.860536    2.380323   -0.000000    0.000000    0.000000
   13.700000    2.869245    2.869245    2.333968   -0.000000   -0.000000   -0.000000
   13.800000    2.537246    2.537246    1.911529   -0.000000   -0.000000    0.000000
   13.900000    2.386796    2.386796    2.017139   -0.000000    0.000000    0.000000
   14.000000    2.650897    2.650897    2.276389   -0.000000    0.000000   -0.000000
   14.100000    2.435156    2.435156    1.974733   -0.000000   -0.000000    0.000000
   14.200000    2.837036    2.837036    2.182649   -0.000000   -0.000000   -0.000000
   14.300000    2.546442    2.546442    2.285030   -0.000000    0.000000    0.000000
   14.400000    2.695330    2.695330    2.291919   -0.000000    0.000000    0.000000
   14.500000    2.484267    2.484267    2.431603   -0.000000   -0.000000    0.000000
   15.000000    2.700489    2.700489    2.561653   -0.000000    0.000000   -0.000000
   15.500000    2.639659    2.639659    2.943043   -0.000000   -0.000000    0.000000
   16.000000    3.038663    3.038663    2.971614   -0.000000    0.000000   -0.000000
   16.500000    2.502731    2.502731    3.105660   -0.000000    0.000000    0.000000
   17.000000    2.256259    2.256259    2.383881   -0.000000    0.000000    0.000000
   17.500000    2.364895    2.364895    2.690202   -0.000000    0.000000    0.000000
   18.000000    2.010968    2.010968    2.149066   -0.000000   -0.000000    0.000000
   18.500000    2.172676    2.172676    1.857303   -0.000000   -0.000000    0.000000
   19.000000    2.186252    2.186252    1.900291   -0.000000    0.000000    0.000000
   19.500000    2.448123    2.448123    1.797933   -0.000000    0.000000   -0.000000
   20.000000    2.085957    2.085957    2.012798   -0.000000    0.000000   -0.000000
   20.500000    1.699454    1.699454    1.945837   -0.000000    0.000000   -0.000000
   21.000000    1.307133    1.307133    1.467321   -0.000000    0.000000    0.000000
   21.500000    1.294579    1.294579    1.776754   -0.000000   -0.000000   -0.000000
   22.000000    1.171080    1.171080    1.363417   -0.000000   -0.000000    0.000000
   22.500000    1.048586    1.048586    0.903994   -0.000000    0.000000    0.000000
   23.000000    1.275231    1.275231    0.737652   -0.000000    0.000000    0.000000
   23.500000    0.844681    0.844681    0.819591   -0.000000    0.000000   -0.000000
```

Every transition under 30 eV was moved up by the 1.262 eV that brings the gap to HSE06's, with its dipole kept, and ε₁ was found again. That takes the mean static permittivity from 2.92 to 2.73, with principal values from 2.69 to 2.82.

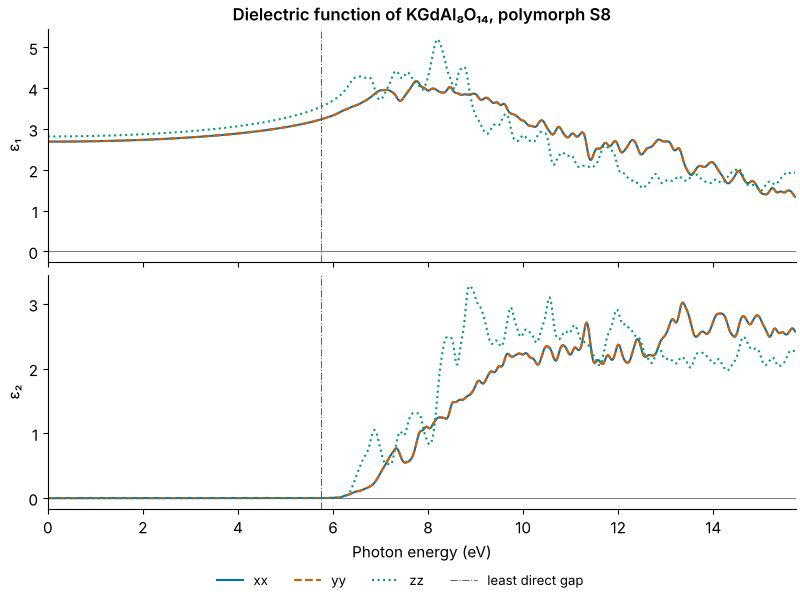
The real (top) and imaginary (bottom) diagonal parts of the dielectric tensor from independent transitions in r²SCAN+rVV10+U, moved up by 1.26 eV to HSE06's gap, smoothed by 0.05 eV.

The table gives the tensor that results, in the axes above, each value as a mean over 0.02 eV. The complex index is n + ik = √ε, the absorption coefficient is α = 4πk/λ, and the reflectance face on is |(√ε − 1)/(√ε + 1)|². In the table n, k and α are those of the mean of the tensor's diagonal, and R is the mean over its three principal polarisations.

| Energy (eV) | ε₁ xx | ε₁ yy | ε₁ zz | ε₂ xx | ε₂ yy | ε₂ zz | n | k | α (1/µm) | R (%) |
| --- | --- | --- | --- | --- | --- | --- | --- | --- | --- | --- |
| 0.0 | 2.69 | 2.69 | 2.82 | 0.00 | 0.00 | 0.00 | 1.653 | 0.000 | 0.00 | 6.1 |
| 0.5 | 2.69 | 2.69 | 2.82 | 0.00 | 0.00 | 0.00 | 1.654 | 0.000 | 0.00 | 6.1 |
| 1.0 | 2.70 | 2.70 | 2.83 | 0.00 | 0.00 | 0.00 | 1.657 | 0.000 | 0.00 | 6.1 |
| 1.5 | 2.72 | 2.72 | 2.85 | 0.00 | 0.00 | 0.00 | 1.661 | 0.000 | 0.00 | 6.2 |
| 2.0 | 2.74 | 2.74 | 2.87 | 0.00 | 0.00 | 0.00 | 1.668 | 0.000 | 0.00 | 6.3 |
| 2.5 | 2.76 | 2.76 | 2.90 | 0.00 | 0.00 | 0.00 | 1.676 | 0.000 | 0.00 | 6.4 |
| 3.0 | 2.80 | 2.80 | 2.95 | 0.00 | 0.00 | 0.00 | 1.687 | 0.000 | 0.00 | 6.5 |
| 3.5 | 2.84 | 2.84 | 3.00 | 0.00 | 0.00 | 0.00 | 1.701 | 0.000 | 0.00 | 6.7 |
| 4.0 | 2.89 | 2.89 | 3.07 | 0.00 | 0.00 | 0.00 | 1.718 | 0.000 | 0.00 | 7.0 |
| 4.5 | 2.96 | 2.96 | 3.16 | 0.00 | 0.00 | 0.00 | 1.739 | 0.000 | 0.00 | 7.3 |
| 4.8 | 3.01 | 3.01 | 3.22 | 0.00 | 0.00 | 0.00 | 1.755 | 0.000 | 0.00 | 7.5 |
| 4.9 | 3.03 | 3.03 | 3.25 | 0.00 | 0.00 | 0.00 | 1.761 | 0.000 | 0.00 | 7.6 |
| 5.0 | 3.05 | 3.05 | 3.27 | 0.00 | 0.00 | 0.00 | 1.767 | 0.000 | 0.00 | 7.7 |
| 5.1 | 3.07 | 3.07 | 3.30 | 0.00 | 0.00 | 0.00 | 1.773 | 0.000 | 0.00 | 7.8 |
| 5.2 | 3.09 | 3.09 | 3.33 | 0.00 | 0.00 | 0.00 | 1.780 | 0.000 | 0.00 | 7.9 |
| 5.3 | 3.11 | 3.11 | 3.36 | 0.00 | 0.00 | 0.00 | 1.787 | 0.000 | 0.00 | 8.0 |
| 5.4 | 3.13 | 3.13 | 3.40 | 0.00 | 0.00 | 0.00 | 1.795 | 0.000 | 0.00 | 8.1 |
| 5.5 | 3.16 | 3.16 | 3.43 | 0.00 | 0.00 | 0.00 | 1.803 | 0.000 | 0.00 | 8.2 |
| 5.6 | 3.19 | 3.19 | 3.48 | 0.00 | 0.00 | 0.00 | 1.813 | 0.000 | 0.00 | 8.3 |
| 5.7 | 3.22 | 3.22 | 3.52 | 0.00 | 0.00 | 0.00 | 1.822 | 0.000 | 0.00 | 8.5 |
| 5.8 | 3.26 | 3.26 | 3.57 | 0.00 | 0.00 | 0.00 | 1.833 | 0.000 | 0.01 | 8.6 |
| 5.9 | 3.29 | 3.29 | 3.63 | 0.00 | 0.00 | 0.00 | 1.845 | 0.000 | 0.03 | 8.8 |
| 6.0 | 3.33 | 3.33 | 3.70 | 0.00 | 0.00 | 0.00 | 1.859 | 0.001 | 0.06 | 9.0 |
| 6.1 | 3.38 | 3.38 | 3.78 | 0.01 | 0.01 | 0.01 | 1.875 | 0.002 | 0.10 | 9.2 |
| 6.2 | 3.45 | 3.45 | 3.88 | 0.01 | 0.01 | 0.01 | 1.895 | 0.003 | 0.18 | 9.6 |
| 6.3 | 3.49 | 3.49 | 4.01 | 0.04 | 0.04 | 0.04 | 1.914 | 0.009 | 0.59 | 9.8 |
| 6.4 | 3.55 | 3.55 | 4.22 | 0.08 | 0.08 | 0.15 | 1.943 | 0.026 | 1.70 | 10.3 |
| 6.5 | 3.58 | 3.58 | 4.26 | 0.11 | 0.11 | 0.36 | 1.951 | 0.049 | 3.25 | 10.4 |
| 6.6 | 3.65 | 3.65 | 4.34 | 0.11 | 0.11 | 0.55 | 1.970 | 0.066 | 4.42 | 10.7 |
| 6.7 | 3.71 | 3.71 | 4.26 | 0.15 | 0.15 | 0.69 | 1.974 | 0.084 | 5.69 | 10.8 |
| 6.8 | 3.78 | 3.78 | 4.34 | 0.19 | 0.19 | 0.93 | 1.995 | 0.109 | 7.49 | 11.2 |
| 6.9 | 3.89 | 3.89 | 3.86 | 0.27 | 0.27 | 1.05 | 1.975 | 0.133 | 9.33 | 11.0 |
| 7.0 | 3.98 | 3.98 | 3.70 | 0.36 | 0.36 | 0.74 | 1.976 | 0.123 | 8.69 | 10.9 |
| 7.1 | 3.98 | 3.98 | 3.90 | 0.52 | 0.52 | 0.46 | 1.992 | 0.126 | 9.07 | 11.2 |
| 7.2 | 4.01 | 4.01 | 4.04 | 0.60 | 0.60 | 0.40 | 2.010 | 0.133 | 9.68 | 11.4 |
| 7.3 | 3.95 | 3.95 | 4.44 | 0.73 | 0.73 | 0.75 | 2.036 | 0.181 | 13.41 | 12.0 |
| 7.4 | 3.63 | 3.63 | 4.45 | 0.69 | 0.69 | 1.20 | 1.986 | 0.216 | 16.19 | 11.3 |
| 7.5 | 3.80 | 3.80 | 4.25 | 0.51 | 0.51 | 0.84 | 1.994 | 0.155 | 11.80 | 11.3 |
| 7.6 | 3.93 | 3.93 | 4.30 | 0.56 | 0.56 | 1.28 | 2.023 | 0.197 | 15.18 | 11.9 |
| 7.7 | 4.15 | 4.15 | 4.18 | 0.66 | 0.66 | 1.31 | 2.050 | 0.214 | 16.67 | 12.3 |
| 7.8 | 4.28 | 4.28 | 4.25 | 1.05 | 1.05 | 1.10 | 2.082 | 0.255 | 20.19 | 12.9 |
| 7.9 | 4.02 | 4.02 | 3.89 | 0.93 | 0.93 | 0.85 | 2.007 | 0.225 | 17.99 | 11.7 |
| 8.0 | 3.83 | 3.83 | 4.19 | 1.07 | 1.07 | 0.81 | 2.003 | 0.246 | 19.93 | 11.8 |
| 8.1 | 4.05 | 4.05 | 4.98 | 1.14 | 1.14 | 0.76 | 2.102 | 0.241 | 19.78 | 13.2 |
| 8.2 | 3.93 | 3.93 | 5.41 | 1.21 | 1.21 | 1.85 | 2.130 | 0.334 | 27.78 | 13.9 |
| 8.3 | 3.93 | 3.93 | 5.02 | 1.38 | 1.38 | 2.10 | 2.106 | 0.384 | 32.34 | 13.9 |
| 8.4 | 3.89 | 3.89 | 4.36 | 1.24 | 1.24 | 2.77 | 2.056 | 0.427 | 36.32 | 13.7 |
| 8.5 | 4.00 | 4.00 | 4.18 | 1.97 | 1.97 | 2.98 | 2.090 | 0.552 | 47.58 | 15.2 |
| 8.6 | 3.93 | 3.93 | 4.00 | 1.48 | 1.48 | 1.44 | 2.022 | 0.364 | 31.69 | 12.7 |
| 8.7 | 3.79 | 3.79 | 4.04 | 1.51 | 1.51 | 2.79 | 2.025 | 0.478 | 42.17 | 13.7 |
| 8.8 | 3.90 | 3.90 | 4.67 | 1.61 | 1.61 | 3.07 | 2.098 | 0.500 | 44.56 | 14.7 |
| 8.9 | 3.90 | 3.90 | 3.78 | 1.57 | 1.57 | 3.03 | 2.029 | 0.506 | 45.69 | 14.1 |
| 9.0 | 3.91 | 3.91 | 3.16 | 1.74 | 1.74 | 2.93 | 1.986 | 0.537 | 49.01 | 14.0 |
| 9.1 | 3.59 | 3.59 | 3.06 | 1.77 | 1.77 | 2.90 | 1.929 | 0.555 | 51.22 | 13.4 |
| 9.2 | 3.82 | 3.82 | 2.89 | 1.80 | 1.80 | 2.79 | 1.952 | 0.546 | 50.87 | 13.7 |
| 9.3 | 3.74 | 3.74 | 2.93 | 2.07 | 2.07 | 2.40 | 1.945 | 0.560 | 52.75 | 13.5 |
| 9.4 | 3.47 | 3.47 | 3.21 | 1.78 | 1.78 | 2.52 | 1.915 | 0.530 | 50.47 | 12.8 |
| 9.5 | 3.48 | 3.48 | 3.00 | 2.19 | 2.19 | 2.42 | 1.916 | 0.591 | 56.90 | 13.5 |
| 9.6 | 3.78 | 3.78 | 3.55 | 2.11 | 2.11 | 2.44 | 2.002 | 0.555 | 53.97 | 14.1 |
| 9.7 | 3.28 | 3.28 | 3.37 | 2.25 | 2.25 | 3.10 | 1.933 | 0.655 | 64.43 | 14.4 |
| 9.8 | 3.35 | 3.35 | 2.66 | 2.17 | 2.17 | 2.68 | 1.874 | 0.624 | 61.95 | 13.5 |
| 9.9 | 3.34 | 3.34 | 2.55 | 2.27 | 2.27 | 2.82 | 1.872 | 0.655 | 65.73 | 13.9 |
| 10.0 | 3.15 | 3.15 | 2.88 | 2.07 | 2.07 | 2.87 | 1.859 | 0.628 | 63.67 | 13.3 |
| 10.1 | 3.01 | 3.01 | 2.66 | 2.23 | 2.23 | 2.70 | 1.822 | 0.654 | 66.93 | 13.2 |
| 10.2 | 3.13 | 3.13 | 2.70 | 2.16 | 2.16 | 2.62 | 1.840 | 0.630 | 65.09 | 13.1 |
| 10.3 | 3.07 | 3.07 | 2.84 | 1.88 | 1.88 | 2.34 | 1.818 | 0.560 | 58.43 | 12.0 |
| 10.4 | 3.26 | 3.26 | 2.79 | 2.15 | 2.15 | 2.82 | 1.872 | 0.634 | 66.79 | 13.6 |
| 10.5 | 2.91 | 2.91 | 2.96 | 2.49 | 2.49 | 2.97 | 1.855 | 0.715 | 76.06 | 14.3 |
| 10.6 | 2.78 | 2.78 | 2.00 | 2.40 | 2.40 | 3.39 | 1.764 | 0.773 | 83.00 | 14.6 |
| 10.7 | 2.99 | 2.99 | 2.29 | 2.01 | 2.01 | 2.61 | 1.774 | 0.623 | 67.53 | 12.4 |
| 10.8 | 2.97 | 2.97 | 2.45 | 2.54 | 2.54 | 2.42 | 1.810 | 0.690 | 75.54 | 13.5 |
| 10.9 | 2.88 | 2.88 | 2.27 | 2.35 | 2.35 | 2.44 | 1.769 | 0.672 | 74.29 | 12.9 |
| 11.0 | 2.82 | 2.82 | 2.50 | 2.16 | 2.16 | 2.39 | 1.764 | 0.634 | 70.66 | 12.3 |
| 11.1 | 2.73 | 2.73 | 2.18 | 2.53 | 2.53 | 2.83 | 1.762 | 0.747 | 84.06 | 14.0 |
| 11.2 | 2.92 | 2.92 | 2.10 | 2.14 | 2.14 | 2.28 | 1.743 | 0.627 | 71.23 | 12.1 |
| 11.3 | 3.12 | 3.12 | 2.11 | 2.50 | 2.50 | 2.32 | 1.800 | 0.677 | 77.59 | 13.4 |
| 11.4 | 2.01 | 2.01 | 2.02 | 2.26 | 2.26 | 2.42 | 1.593 | 0.726 | 83.89 | 12.1 |
| 11.5 | 2.48 | 2.48 | 2.23 | 1.92 | 1.92 | 2.01 | 1.656 | 0.589 | 68.61 | 10.5 |
| 11.6 | 2.40 | 2.40 | 2.33 | 2.22 | 2.22 | 2.03 | 1.671 | 0.645 | 75.83 | 11.5 |
| 11.7 | 2.63 | 2.63 | 2.62 | 1.97 | 1.97 | 2.18 | 1.725 | 0.592 | 70.14 | 11.3 |
| 11.8 | 2.43 | 2.43 | 2.48 | 2.26 | 2.26 | 2.53 | 1.709 | 0.688 | 82.28 | 12.5 |
| 11.9 | 2.71 | 2.71 | 2.65 | 2.24 | 2.24 | 2.70 | 1.773 | 0.675 | 81.36 | 12.9 |
| 12.0 | 2.63 | 2.63 | 1.95 | 2.55 | 2.55 | 2.92 | 1.731 | 0.772 | 93.90 | 14.2 |
| 12.1 | 2.36 | 2.36 | 1.97 | 2.14 | 2.14 | 2.59 | 1.647 | 0.696 | 85.35 | 12.1 |
| 12.2 | 2.42 | 2.42 | 1.52 | 2.01 | 2.01 | 2.68 | 1.611 | 0.693 | 85.64 | 12.1 |
| 12.3 | 2.81 | 2.81 | 1.71 | 2.23 | 2.23 | 2.53 | 1.705 | 0.683 | 85.20 | 12.8 |
| 12.4 | 2.61 | 2.61 | 1.80 | 2.73 | 2.73 | 2.44 | 1.712 | 0.770 | 96.73 | 13.9 |
| 12.5 | 2.29 | 2.29 | 1.39 | 2.29 | 2.29 | 2.56 | 1.597 | 0.745 | 94.40 | 12.8 |
| 12.6 | 2.56 | 2.56 | 1.65 | 2.29 | 2.29 | 2.19 | 1.651 | 0.683 | 87.20 | 12.1 |
| 12.7 | 2.53 | 2.53 | 1.74 | 2.16 | 2.16 | 2.02 | 1.637 | 0.646 | 83.10 | 11.3 |
| 12.8 | 2.72 | 2.72 | 2.03 | 2.22 | 2.22 | 2.25 | 1.707 | 0.653 | 84.72 | 12.0 |
| 12.9 | 2.69 | 2.69 | 1.58 | 2.48 | 2.48 | 2.31 | 1.684 | 0.720 | 94.15 | 13.0 |
| 13.0 | 2.72 | 2.72 | 1.74 | 2.53 | 2.53 | 2.15 | 1.702 | 0.707 | 93.18 | 12.8 |
| 13.1 | 2.86 | 2.86 | 1.70 | 2.67 | 2.67 | 2.15 | 1.731 | 0.721 | 95.77 | 13.3 |
| 13.2 | 2.42 | 2.42 | 1.74 | 2.77 | 2.77 | 2.13 | 1.667 | 0.767 | 102.56 | 13.4 |
| 13.3 | 2.71 | 2.71 | 1.88 | 3.04 | 3.04 | 2.31 | 1.752 | 0.797 | 107.47 | 14.6 |
| 13.4 | 2.12 | 2.12 | 1.75 | 2.92 | 2.92 | 2.11 | 1.631 | 0.813 | 110.45 | 13.9 |
| 13.5 | 1.86 | 1.86 | 1.67 | 2.86 | 2.86 | 1.93 | 1.568 | 0.814 | 111.32 | 13.5 |
| 13.6 | 1.93 | 1.93 | 1.99 | 2.46 | 2.46 | 2.16 | 1.582 | 0.746 | 102.78 | 12.4 |
| 13.7 | 2.04 | 2.04 | 1.82 | 2.51 | 2.51 | 2.18 | 1.592 | 0.753 | 104.61 | 12.6 |
| 13.8 | 2.01 | 2.01 | 1.71 | 2.59 | 2.59 | 2.26 | 1.587 | 0.782 | 109.42 | 13.1 |
| 13.9 | 2.17 | 2.17 | 1.69 | 2.54 | 2.54 | 2.21 | 1.606 | 0.756 | 106.48 | 12.8 |
| 14.0 | 2.22 | 2.22 | 1.68 | 2.61 | 2.61 | 2.00 | 1.611 | 0.747 | 106.02 | 12.6 |
| 14.1 | 1.98 | 1.98 | 1.73 | 2.81 | 2.81 | 2.26 | 1.602 | 0.820 | 117.16 | 13.9 |
| 14.2 | 1.79 | 1.79 | 1.67 | 2.82 | 2.82 | 2.04 | 1.557 | 0.821 | 118.21 | 13.6 |
| 14.3 | 1.57 | 1.57 | 1.82 | 2.77 | 2.77 | 1.93 | 1.524 | 0.818 | 118.49 | 13.4 |
| 14.4 | 1.76 | 1.76 | 1.97 | 2.59 | 2.59 | 2.06 | 1.558 | 0.774 | 113.01 | 12.8 |
| 14.5 | 2.05 | 2.05 | 2.05 | 2.46 | 2.46 | 2.13 | 1.607 | 0.731 | 107.37 | 12.3 |
| 14.6 | 1.89 | 1.89 | 2.03 | 3.03 | 3.03 | 2.63 | 1.647 | 0.880 | 130.24 | 15.3 |
| 14.7 | 1.61 | 1.61 | 1.63 | 2.71 | 2.71 | 2.44 | 1.533 | 0.855 | 127.38 | 14.2 |
| 14.8 | 1.79 | 1.79 | 1.59 | 2.57 | 2.57 | 2.26 | 1.538 | 0.803 | 120.44 | 13.2 |
| 14.9 | 1.65 | 1.65 | 1.62 | 2.88 | 2.88 | 2.35 | 1.550 | 0.873 | 131.88 | 14.6 |
| 15.0 | 1.46 | 1.46 | 1.44 | 2.78 | 2.78 | 2.27 | 1.491 | 0.875 | 133.10 | 14.4 |
| 15.1 | 1.39 | 1.39 | 1.67 | 2.67 | 2.67 | 2.10 | 1.478 | 0.838 | 128.28 | 13.6 |
| 15.2 | 1.55 | 1.55 | 1.83 | 2.38 | 2.38 | 2.13 | 1.495 | 0.769 | 118.48 | 12.3 |
| 15.3 | 1.42 | 1.42 | 1.61 | 2.79 | 2.79 | 2.17 | 1.494 | 0.865 | 134.11 | 14.2 |
| 15.4 | 1.53 | 1.53 | 1.83 | 2.53 | 2.53 | 2.03 | 1.501 | 0.787 | 122.85 | 12.7 |
| 15.5 | 1.30 | 1.30 | 1.85 | 2.45 | 2.45 | 2.05 | 1.454 | 0.796 | 125.13 | 12.8 |
| 15.6 | 1.46 | 1.46 | 1.86 | 2.58 | 2.58 | 2.37 | 1.511 | 0.831 | 131.37 | 13.7 |
| 15.7 | 1.25 | 1.25 | 1.90 | 2.66 | 2.66 | 2.34 | 1.484 | 0.860 | 136.78 | 14.3 |
| 16.0 | 1.34 | 1.34 | 1.75 | 2.38 | 2.38 | 2.54 | 1.469 | 0.827 | 134.08 | 13.4 |
| 16.5 | 1.35 | 1.35 | 1.46 | 2.68 | 2.68 | 2.68 | 1.483 | 0.904 | 151.25 | 15.1 |
| 17.0 | 1.16 | 1.16 | 1.31 | 2.62 | 2.62 | 2.64 | 1.432 | 0.916 | 157.90 | 15.2 |
| 17.5 | 0.86 | 0.86 | 1.10 | 2.65 | 2.65 | 3.04 | 1.391 | 1.000 | 177.31 | 17.2 |
| 18.0 | 0.39 | 0.39 | 0.06 | 2.37 | 2.37 | 3.26 | 1.218 | 1.096 | 199.87 | 20.2 |
| 18.5 | 0.60 | 0.60 | 0.35 | 2.18 | 2.18 | 2.73 | 1.211 | 0.975 | 182.78 | 17.0 |
| 19.0 | 0.40 | 0.40 | 0.04 | 2.13 | 2.13 | 2.28 | 1.113 | 0.981 | 188.86 | 18.0 |
| 19.5 | 0.60 | 0.60 | 0.17 | 2.11 | 2.11 | 1.91 | 1.130 | 0.905 | 178.85 | 15.8 |
| 20.0 | 0.29 | 0.29 | -0.07 | 2.12 | 2.12 | 2.23 | 1.081 | 0.998 | 202.24 | 18.9 |
| 20.5 | 0.25 | 0.25 | 0.12 | 2.25 | 2.25 | 1.94 | 1.087 | 0.987 | 204.98 | 18.4 |
| 21.0 | 0.07 | 0.07 | -0.07 | 1.85 | 1.85 | 1.81 | 0.966 | 0.953 | 202.84 | 19.1 |
| 21.5 | -0.34 | -0.34 | -0.35 | 1.95 | 1.95 | 1.68 | 0.881 | 1.057 | 230.36 | 24.3 |
| 22.0 | -0.41 | -0.41 | -0.13 | 1.33 | 1.33 | 1.57 | 0.752 | 0.939 | 209.37 | 24.2 |
| 22.5 | -0.10 | -0.10 | -0.24 | 1.22 | 1.22 | 1.22 | 0.736 | 0.829 | 189.02 | 20.5 |
| 23.0 | -0.51 | -0.51 | -0.38 | 1.19 | 1.19 | 1.11 | 0.627 | 0.928 | 216.38 | 28.5 |
| 23.5 | -0.14 | -0.14 | -0.44 | 0.96 | 0.96 | 0.79 | 0.588 | 0.765 | 182.30 | 24.9 |
| 24.0 | 0.05 | 0.05 | -0.15 | 1.02 | 1.02 | 0.85 | 0.690 | 0.701 | 170.55 | 17.9 |
| 24.5 | -0.22 | -0.22 | -0.07 | 0.89 | 0.89 | 0.81 | 0.596 | 0.724 | 179.88 | 22.4 |
| 25.0 | -0.10 | -0.10 | -0.07 | 0.91 | 0.91 | 1.10 | 0.667 | 0.731 | 185.13 | 19.6 |

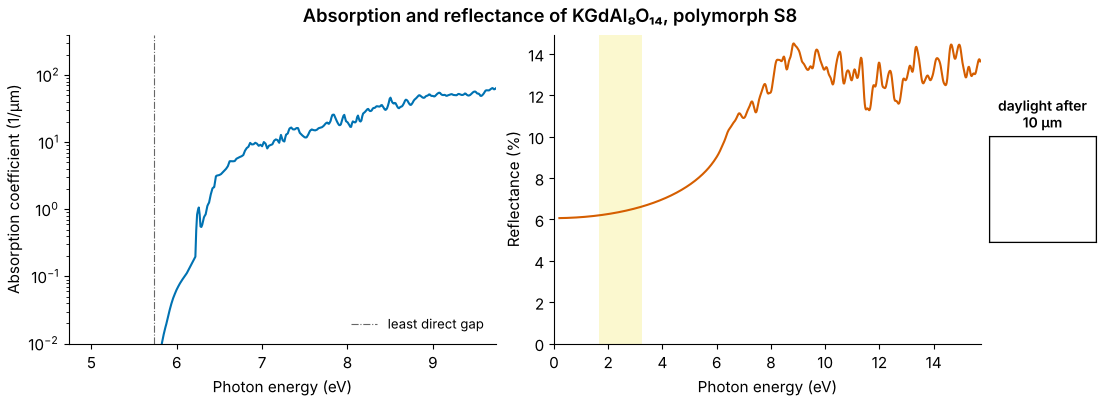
The absorption coefficient of the mean permittivity (left), and the reflectance face on as a mean over polarisations, smoothed by 0.05 eV (middle), moved up by 1.26 eV to HSE06's gap. Yellow marks the visible range. The square is the colour of daylight after 10 µm of the crystal, with no loss to reflection.

Daylight that has passed 10 µm of the crystal has the CIELAB coordinates L* 100, a* 0, b* 0, which is colourless. With no shift it has L* 100, a* 0, b* 0, which is colourless. Daylight and the eye are the CIE's standards, D65 and the observer of 1931.

These are the most prominent peaks of the mean ε₂ between bands below 16 eV, after smoothing by 0.1 eV. The shares are those of the transitions within 0.25 eV of each, by the shells on which they start and end.

| Energy (eV) | ε₂ | Largest shares |
| --- | --- | --- |
| 10.54 | 2.48 | O p → Gd d 31%, O p → O p 22% and O p → O s 10% |
| 12.00 | 2.44 | O p → O p 22%, O p → K d 18% and O p → Gd d 13% |
| 13.36 | 2.65 | O p → O p 21%, O p → K d 20% and O p → Al p 12% |
| 14.68 | 2.63 | O p → O p 21%, O p → K d 20% and O p → Al s 14% |

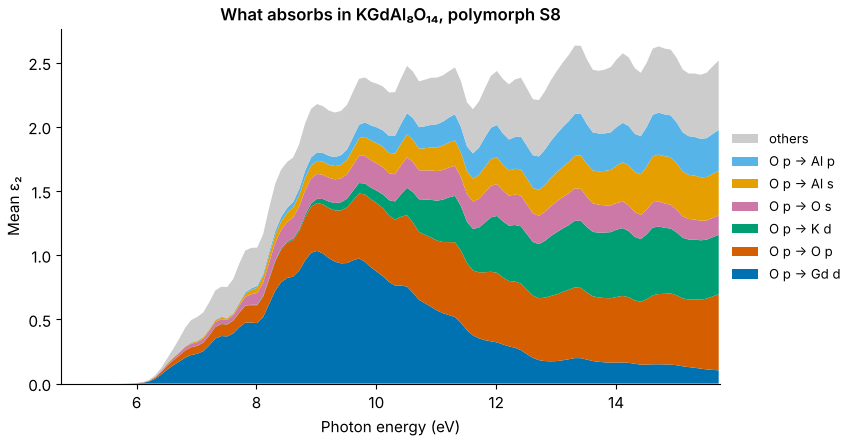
The mean ε₂, moved up by 1.26 eV to HSE06's gap, smoothed by 0.1 eV and split by the shells on which its transitions start and end. The shares are those at the coarser mesh's points, by the states' weights in the atoms' spheres.

#### Energy loss and films

A fast electron loses energy in proportion to −Im(1/ε), which peaks at a plasmon, where ε₁ passes through zero. A peak at which ε₁ stays far from zero comes from transitions between bands, and the main plasmon can lie above the range shown. Local fields, which are left out, move such peaks, and transitions above 30 eV count here only by their static part. The curve is highest near the end of its range, and isn't reliable there, since local fields can damp such a rise strongly and the calculated bands are running out.

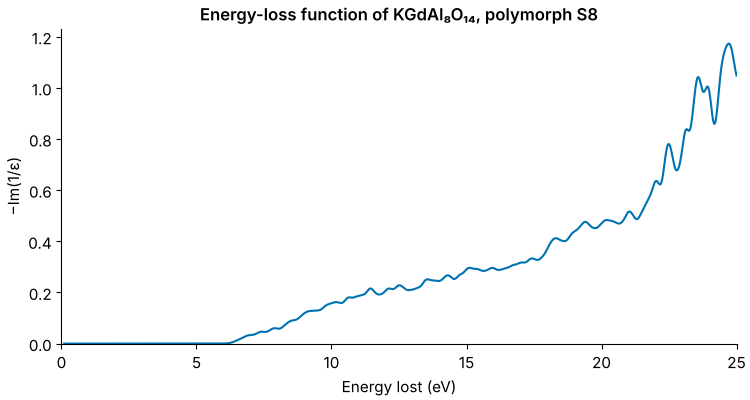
The loss function of the mean permittivity, as fast electrons would see it at small angles, moved up by 1.26 eV to HSE06's gap, smoothed by 0.1 eV.

| Peak (eV) | −Im(1/ε) | ε₁ there | ε₂ there |
| --- | --- | --- | --- |
| 23.58 | 1.04 | -0.11 | 0.87 |
| 24.72 | 1.17 | -0.10 | 0.82 |

A free-standing film of thickness d passes the share |(1 − r²) e^(iδ) / (1 − r² e^(2iδ))|² of the light, with r = (√ε − 1)/(√ε + 1) and δ = 2π √ε d/λ. The table gives it in %, for the mean permittivity.

| Wavelength (nm) | 50 nm | 200 nm | 1000 nm |
| --- | --- | --- | --- |
| 193 | 88.0 | 60.6 | 10.0 |
| 248 | 81.8 | 93.0 | 84.9 |
| 355 | 76.5 | 97.9 | 77.5 |
| 405 | 78.1 | 81.7 | 81.4 |
| 486 | 81.4 | 79.8 | 97.4 |
| 589 | 85.3 | 95.5 | 82.4 |
| 656 | 87.3 | 99.9 | 98.3 |
| 1064 | 94.2 | 80.7 | 96.5 |
| 1550 | 97.1 | 79.2 | 95.5 |
| 2500 | 98.8 | 86.9 | 83.4 |

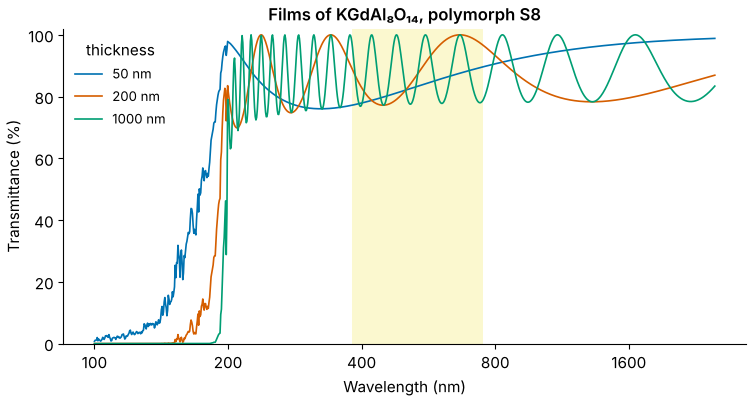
The transmittance of free-standing films of fine grains, with their interference fringes, moved up by 1.26 eV to HSE06's gap. Yellow marks the visible range.

#### Refractive index

Under the gap the principal indices are the roots of the tensor's eigenvalues, and the birefringence is the greatest less the least. The lattice's part, which lowers the index in the infrared, is left out.

| Wavelength (nm) | Least | Middle | Greatest | Mean | Birefringence |
| --- | --- | --- | --- | --- | --- |
| 248 | 1.745 | 1.745 | 1.809 | 1.766 | 0.064 |
| 355 | 1.684 | 1.684 | 1.732 | 1.700 | 0.048 |
| 405 | 1.673 | 1.673 | 1.718 | 1.688 | 0.045 |
| 486 | 1.663 | 1.663 | 1.705 | 1.677 | 0.043 |
| 589 | 1.655 | 1.655 | 1.697 | 1.669 | 0.041 |
| 656 | 1.652 | 1.652 | 1.693 | 1.666 | 0.041 |
| 1064 | 1.645 | 1.645 | 1.684 | 1.658 | 0.039 |
| 1550 | 1.643 | 1.643 | 1.681 | 1.656 | 0.039 |
| 2500 | 1.641 | 1.641 | 1.680 | 1.654 | 0.039 |
| 5000 | 1.641 | 1.641 | 1.679 | 1.654 | 0.038 |

The Abbe number is (n₅₈₉ − 1)/(n₄₈₆ − n₆₅₆) = 0.6691/0.01101 = 61. Infrared phonons and excitons, which are missing, would both lower it.

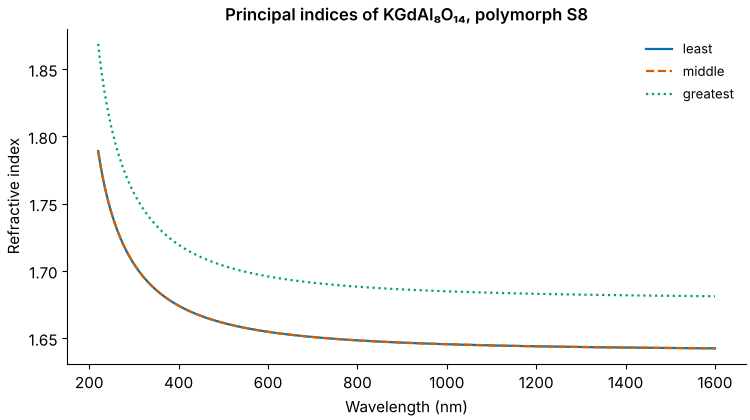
The three principal refractive indices where the crystal doesn't absorb by direct transitions, moved up by 1.26 eV to HSE06's gap. The lattice's part is left out.

Up to 4.30 eV the mean permittivity fits Sellmeier's form n² = 1.6796 + 1.0542 λ²/(λ² − 0.01639), with λ in µm, and misses by 8.7e-05 as a root mean square. From it come the group index, n − λ dn/dλ, and the dispersion of the group velocity, λ³/(2πc²) d²n/dλ². The lattice's part, which turns the dispersion negative in the infrared, is left out.

| Wavelength (nm) | Index | Group index | Dispersion (fs²/mm) |
| --- | --- | --- | --- |
| 355 | 1.700 | 1.807 | 237 |
| 405 | 1.688 | 1.765 | 188 |
| 486 | 1.677 | 1.727 | 142 |
| 589 | 1.669 | 1.702 | 109 |
| 656 | 1.666 | 1.692 | 95 |
| 1064 | 1.658 | 1.668 | 55 |
| 1550 | 1.656 | 1.660 | 37 |
| 2500 | 1.654 | 1.656 | 22 |

#### Error bars

Each value was found again from the coarser mesh's spectrum, and with the gap raised by its own error bar. Its error bar is the root of the sum of the two changes' squares. That covers the sampling of the Brillouin zone alone. The last column has each value with r²SCAN+rVV10+U's own gap, and so shows how much it hangs on the functional. Neither covers excitons, local fields or the lattice's motion.

|  | Finer mesh | Coarser mesh | Gap raised by its error bar | ± | With no shift |
| --- | --- | --- | --- | --- | --- |
| Mean electronic permittivity after the shift | 2.734 | 2.741 | 2.733 | 0.007 | 2.921 |
| Least principal permittivity | 2.691 | 2.698 | 2.690 | 0.007 | 2.869 |
| Greatest principal permittivity | 2.819 | 2.825 | 2.817 | 0.007 | 3.024 |
| Mean index at 589 nm | 1.6691 | 1.6712 | 1.6687 | 0.0022 | 1.7319 |
| Birefringence at 589 nm without local fields | 0.0413 | 0.0410 | 0.0412 | 0.0002 | 0.0499 |
| Abbe number | 60.8 | 61.0 | 60.9 | 0.2 | 44.4 |
| Energy at which absorption first reaches 1 per µm (eV) | 6.251 | 6.329 | 6.258 | 0.078 | 5.116 |
| Absorption 0.5 eV above the least direct gap (1/µm) | 0.79 | 0.23 | 0.70 | 0.57 | 0.61 |
| Absorption 1 eV above the least direct gap (1/µm) | 6.01 | 4.72 | 6.01 | 1.29 | 4.83 |
| Reflectance at 589 nm (%) | 6.28 | 6.31 | 6.28 | 0.03 | 7.18 |

The error bar of HSE06's gaps is the 0.0081 eV between its two meshes, and covers the mesh alone.

#### Limits

The run with spin–orbit coupling gave no result, because the electrons didn't settle.

The filling of the f shell comes from one start, and other fillings weren't searched here.

The shift rests on HSE06. Another hybrid can give another gap, which the error bars don't cover.

Local fields differ between the axes, so they can change the birefringence by far more than its error bar here. A self-consistent response to a field includes them, and this spectrum doesn't.

Transitions within an open shell (d–d or f–f), which are weak but can set a crystal's colour, aren't described by independent electrons. Nor are the multiplets and the pull of a hole left in such a shell, so an edge that starts on one is rough.

HSE06's gap may not have fully settled, since a run with more cycles gives a slightly different one. The error bars don't cover that.



Further known sources of error: the limited number of empty bands.

## Carrier masses of KGdAl8O14 (S8)

The bands are VASP's, in r²SCAN, with a Hubbard U where the polymorph has one.

The values are those of state S8, which stands for the polymorph.

### The bands

The cell, in Å, is the one relaxed in r²SCAN+rVV10, with 48 atoms. Tensors below are in its Cartesian frame, directions in square brackets are the nearest short multiples of its vectors, within 8°, and k-points are fractions of its reciprocal vectors.

```
    4.8469     0.0000     0.0000
   -2.4235     4.1975     0.0000
    0.0000     0.0000    25.9373
```

The density was found in r²SCAN+U without spin–orbit coupling, in VASP, with plane waves to 500 eV on a 6×6×2 mesh. rVV10, which serves the forces, is left out. U − J is 4.4 eV on Gd f, as fixed by linear response in this compound. The moments were started opposed, as in the lowest of the calculated orders, and the cell ended with 0.0 μB. That state is kept at every temperature.

VASP printed these iterations, with the energy, its change and the residuals:

```
       N       E                     dE             d eps       ncg     rms          rms(c)
DAV:   1     0.404265775097E+04    0.40427E+04   -0.11123E+05 11904   0.164E+03
DAV:   2     0.194605370044E+03   -0.38481E+04   -0.35146E+04 15304   0.686E+02
DAV:   3    -0.568562596551E+03   -0.76317E+03   -0.72592E+03 15984   0.277E+02
DAV:   4    -0.643293704272E+03   -0.74731E+02   -0.73316E+02 19648   0.110E+02
DAV:   5    -0.646863517434E+03   -0.35698E+01   -0.35305E+01 19816   0.251E+01
DAV:   6    -0.647151838034E+03   -0.28832E+00   -0.28724E+00 21200   0.670E+00    0.806E+01
DAV:   7    -0.541293262728E+03    0.10586E+03   -0.45258E+01 17824   0.235E+01    0.537E+01
DAV:   8    -0.533085721974E+03    0.82075E+01   -0.23698E+01 21160   0.301E+01    0.495E+01
DAV:   9    -0.531509766575E+03    0.15760E+01   -0.74414E+00 20840   0.181E+01    0.593E+01
DAV:  10    -0.532062089288E+03   -0.55232E+00   -0.11984E+00 18160   0.544E+00    0.109E+02
DAV:  11    -0.530350258055E+03    0.17118E+01   -0.79936E+00 20512   0.227E+01    0.442E+01
DAV:  12    -0.530430927516E+03   -0.80669E-01   -0.25471E+00 18920   0.726E+00    0.213E+01
DAV:  13    -0.530456798281E+03   -0.25871E-01   -0.52492E-01 20160   0.313E+00    0.198E+01
DAV:  14    -0.530444418280E+03    0.12380E-01   -0.71785E-02 20816   0.125E+00    0.171E+01
DAV:  15    -0.530404345455E+03    0.40073E-01   -0.77882E-02 19072   0.132E+00    0.679E+00
DAV:  16    -0.530387817395E+03    0.16528E-01   -0.50550E-02 19080   0.897E-01    0.349E+00
DAV:  17    -0.530377570916E+03    0.10246E-01   -0.14900E-02 20976   0.106E+00    0.125E+00
DAV:  18    -0.530374289853E+03    0.32811E-02   -0.10453E-02 19136   0.404E-01    0.711E-01
DAV:  19    -0.530368522767E+03    0.57671E-02   -0.49827E-03 16680   0.477E-01    0.102E+00
DAV:  20    -0.530366663852E+03    0.18589E-02   -0.71068E-03 18016   0.322E-01    0.543E-01
DAV:  21    -0.530366502583E+03    0.16127E-03   -0.31762E-03 20744   0.181E-01    0.161E-01
DAV:  22    -0.530366269317E+03    0.23327E-03   -0.34675E-04 14448   0.102E-01    0.762E-02
DAV:  23    -0.530366015101E+03    0.25422E-03   -0.43477E-04 14112   0.117E-01    0.431E-02
DAV:  24    -0.530365948377E+03    0.66724E-04   -0.42846E-04 14520   0.103E-01    0.490E-02
DAV:  25    -0.530365968144E+03   -0.19767E-04   -0.21106E-04 10992   0.634E-02    0.585E-02
DAV:  26    -0.530365973640E+03   -0.54960E-05   -0.33602E-05  8256   0.435E-02
   1 F= -.53036597E+03 E0= -.53036597E+03  d E =-.294531E-21  mag=     0.0000
```

Transport needs the bands' slopes within a few kT of each edge, which a uniform mesh smooths over where a valley is narrow. So the levels were found on a 12×12×2 mesh, and its spacing was then halved, up to three times, wherever a band bends sharply near an edge. That gave 75 distinct k-points, 52 of them on the uniform mesh. 54 valence and 18 conduction levels come within 1.2 eV of the edges, and BoltzTraP2 fitted each by a Fourier series that reaches 96 Å in real space. The density, the levels and the fit took 3790 s on 16 CPUs (AMD EPYC).

These are the levels in eV that VASP returned at those k-points, beginning with the nearest to either edge. V1 is the highest valence level and C1 the lowest conduction level.

| k | V3 | V2 | V1 | C1 | C2 | C3 |
| --- | --- | --- | --- | --- | --- | --- |
| (0, 0, 0) | 4.4521 | 4.4522 | 4.4522 | 9.0141 | 9.0141 | 9.3937 |
| (0, 0, 0.25) | 4.4513 | 4.4514 | 4.4514 | 9.0149 | 9.0149 | 9.3930 |
| (0, 0, 0.5) | 4.4504 | 4.4505 | 4.4505 | 9.0156 | 9.0156 | 9.3922 |
| (0, 0.042, 0) | 4.4348 | 4.4499 | 4.4499 | 9.0362 | 9.0362 | 9.4109 |
| (0, 0.042, 0.25) | 4.4340 | 4.4491 | 4.4491 | 9.0368 | 9.0368 | 9.4102 |
| (0, 0.042, −0.25) | 4.4340 | 4.4491 | 4.4491 | 9.0368 | 9.0368 | 9.4102 |
| (0, 0.042, 0.5) | 4.4330 | 4.4481 | 4.4481 | 9.0375 | 9.0375 | 9.4095 |
| (0.042, 0.042, 0) | 4.4023 | 4.4456 | 4.4456 | 9.0795 | 9.0795 | 9.4430 |
| (0.042, 0.042, 0.25) | 4.4013 | 4.4447 | 4.4447 | 9.0800 | 9.0800 | 9.4425 |
| (0.042, 0.042, −0.25) | 4.4013 | 4.4447 | 4.4447 | 9.0800 | 9.0800 | 9.4425 |
| (0.042, 0.042, 0.5) | 4.4002 | 4.4437 | 4.4437 | 9.0806 | 9.0806 | 9.4419 |
| (0, 0.083, 0) | 4.3883 | 4.4429 | 4.4429 | 9.1008 | 9.1008 | 9.4579 |
| (0, 0.083, 0.25) | 4.3889 | 4.4420 | 4.4420 | 9.1013 | 9.1013 | 9.4574 |
| (0, 0.083, −0.25) | 4.3889 | 4.4420 | 4.4420 | 9.1013 | 9.1013 | 9.4574 |
| (0, 0.083, 0.5) | 4.3903 | 4.4409 | 4.4409 | 9.1017 | 9.1018 | 9.4570 |
| (0.042, −0.125, 0) | 4.3803 | 4.4365 | 4.4365 | 9.1632 | 9.1632 | 9.4982 |
| (0.042, 0.083, 0) | 4.3804 | 4.4364 | 4.4364 | 9.1632 | 9.1632 | 9.4983 |
| (0.042, 0.083, 0.25) | 4.3822 | 4.4355 | 4.4355 | 9.1636 | 9.1636 | 9.4979 |
| (0.042, 0.083, −0.25) | 4.3822 | 4.4355 | 4.4355 | 9.1636 | 9.1636 | 9.4979 |
| (0.042, −0.125, 0.25) | 4.3822 | 4.4355 | 4.4355 | 9.1636 | 9.1636 | 9.4979 |
| (0.042, −0.125, −0.25) | 4.3822 | 4.4355 | 4.4355 | 9.1636 | 9.1636 | 9.4979 |
| (0.042, 0.083, 0.5) | 4.3841 | 4.4346 | 4.4346 | 9.1640 | 9.1640 | 9.4976 |
| (0.042, −0.125, 0.5) | 4.3841 | 4.4346 | 4.4346 | 9.1639 | 9.1639 | 9.4976 |
| (0, 0.125, 0) | 4.3738 | 4.4300 | 4.4300 | 9.2036 | 9.2036 | 9.5216 |
| (0, 0.125, 0.25) | 4.3758 | 4.4292 | 4.4292 | 9.2039 | 9.2039 | 9.5213 |
| (0, 0.125, −0.25) | 4.3758 | 4.4292 | 4.4292 | 9.2039 | 9.2039 | 9.5213 |
| (0, 0.125, 0.5) | 4.3778 | 4.4281 | 4.4281 | 9.2043 | 9.2043 | 9.5211 |
| (0.083, 0.083, 0) | 4.3701 | 4.4262 | 4.4262 | 9.2627 | 9.2627 | 9.5516 |
| (0.083, 0.083, 0.5) | 4.3741 | 4.4242 | 4.4242 | 9.2632 | 9.2632 | 9.5513 |
| (0, 0.167, 0) | 4.3546 | 4.4108 | 4.4108 | 9.3381 | 9.3381 | 9.5837 |
| (0, 0.167, 0.5) | 4.3588 | 4.4086 | 4.4086 | 9.3385 | 9.3385 | 9.5835 |
| (0.083, 0.167, 0) | 4.3338 | 4.3885 | 4.3885 | 9.5451 | 9.5451 | 9.6420 |
| (0.083, −0.25, 0) | 4.3319 | 4.3883 | 4.3883 | 9.5426 | 9.5426 | 9.6418 |
| (0.083, 0.167, 0.5) | 4.3376 | 4.3868 | 4.3868 | 9.5452 | 9.5452 | 9.6419 |
| (0.083, −0.25, 0.5) | 4.3367 | 4.3858 | 4.3858 | 9.5427 | 9.5427 | 9.6417 |
| (0.167, 0.167, 0) | 4.3025 | 4.3561 | 4.3561 | 9.6810 | 9.6810 | 9.7625 |
| (0.167, 0.167, 0.5) | 4.3055 | 4.3544 | 4.3544 | 9.6810 | 9.6810 | 9.7625 |
| (0, 0.25, 0) | 4.2982 | 4.3539 | 4.3539 | 9.6494 | 9.6494 | 9.6626 |
| (0, 0.25, 0.5) | 4.3031 | 4.3515 | 4.3515 | 9.6496 | 9.6497 | 9.6624 |
| (0.083, 0.25, 0) | 4.2797 | 4.3313 | 4.3313 | 9.6851 | 9.6851 | 9.7616 |
| (0.083, 0.25, 0.5) | 4.2814 | 4.3307 | 4.3307 | 9.6851 | 9.6851 | 9.7616 |
| (0.083, −0.333, 0) | 4.2716 | 4.3297 | 4.3297 | 9.6845 | 9.6845 | 9.7249 |
| (0.083, −0.333, 0.5) | 4.2793 | 4.3261 | 4.3261 | 9.6845 | 9.6845 | 9.7249 |
| (0.333, 0.333, 0) | 4.2582 | 4.3195 | 4.3195 | 9.3016 | 9.3016 | 9.7290 |
| (0.333, 0.333, 0.5) | 4.2594 | 4.3191 | 4.3191 | 9.3016 | 9.3016 | 9.7290 |
| (0.167, 0.25, 0) | 4.2643 | 4.3153 | 4.3153 | 9.6125 | 9.6125 | 9.7008 |
| (0.167, 0.25, 0.5) | 4.2637 | 4.3151 | 4.3151 | 9.6125 | 9.6125 | 9.7009 |
| (0.167, −0.417, 0) | 4.2580 | 4.3128 | 4.3128 | 9.5984 | 9.5984 | 9.6999 |
| (0.25, 0.333, 0) | 4.2529 | 4.3119 | 4.3119 | 9.3374 | 9.3374 | 9.7203 |
| (0.25, 0.333, 0.5) | 4.2529 | 4.3115 | 4.3115 | 9.3374 | 9.3374 | 9.7203 |
| (0.25, 0.417, 0) | 4.2517 | 4.3112 | 4.3112 | 9.3361 | 9.3361 | 9.7196 |
| (0.25, 0.417, 0.5) | 4.2524 | 4.3101 | 4.3101 | 9.3361 | 9.3361 | 9.7196 |
| (0.167, −0.417, 0.5) | 4.2618 | 4.3099 | 4.3099 | 9.5984 | 9.5984 | 9.6999 |
| (0.167, 0.417, 0) | 4.2468 | 4.3057 | 4.3057 | 9.3665 | 9.3665 | 9.7125 |
| (0.167, 0.417, 0.5) | 4.2480 | 4.3042 | 4.3042 | 9.3665 | 9.3665 | 9.7125 |
| (0.25, 0.25, 0) | 4.2499 | 4.3035 | 4.3035 | 9.4370 | 9.4370 | 9.7113 |
| (0.25, 0.25, 0.5) | 4.2481 | 4.3026 | 4.3026 | 9.4369 | 9.4369 | 9.7113 |
| (0.167, 0.333, 0) | 4.2446 | 4.3001 | 4.3001 | 9.4339 | 9.4339 | 9.7104 |
| (0.167, 0.333, 0.5) | 4.2439 | 4.3001 | 4.3001 | 9.4339 | 9.4339 | 9.7104 |
| (0, 0.5, 0) | 4.2421 | 4.2998 | 4.2998 | 9.4129 | 9.4129 | 9.7045 |
| (0, 0.5, 0.5) | 4.2440 | 4.2983 | 4.2983 | 9.4129 | 9.4129 | 9.7045 |
| (0.083, 0.417, 0) | 4.2419 | 4.2980 | 4.2980 | 9.4201 | 9.4201 | 9.7066 |
| (0.083, 0.417, 0.5) | 4.2418 | 4.2972 | 4.2972 | 9.4200 | 9.4201 | 9.7066 |
| (0.083, 0.5, 0) | 4.2367 | 4.2968 | 4.2968 | 9.4160 | 9.4160 | 9.7057 |
| (0.167, 0.5, 0) | 4.2362 | 4.2968 | 4.2968 | 9.4260 | 9.4260 | 9.7086 |
| (0.083, 0.5, 0.5) | 4.2412 | 4.2940 | 4.2940 | 9.4160 | 9.4160 | 9.7056 |
| (0.167, 0.5, 0.5) | 4.2419 | 4.2930 | 4.2930 | 9.4260 | 9.4260 | 9.7086 |
| (0, 0.333, 0) | 4.2377 | 4.2929 | 4.2929 | 9.6569 | 9.6569 | 9.6929 |
| (0, 0.333, 0.5) | 4.2429 | 4.2905 | 4.2905 | 9.6569 | 9.6569 | 9.6929 |
| (0.083, 0.333, 0.5) | 4.2377 | 4.2904 | 4.2904 | 9.5557 | 9.5557 | 9.7019 |
| (0.083, 0.333, 0) | 4.2382 | 4.2902 | 4.2902 | 9.5557 | 9.5557 | 9.7019 |
| (0.083, −0.417, 0) | 4.2228 | 4.2866 | 4.2866 | 9.5416 | 9.5416 | 9.7005 |
| (0, 0.417, 0) | 4.2296 | 4.2855 | 4.2855 | 9.4811 | 9.4811 | 9.7027 |
| (0, 0.417, 0.5) | 4.2316 | 4.2839 | 4.2839 | 9.4811 | 9.4811 | 9.7027 |
| (0.083, −0.417, 0.5) | 4.2352 | 4.2814 | 4.2814 | 9.5416 | 9.5416 | 9.7005 |

BoltzTraP2 returned 4.4522 eV for the valence band's top and 9.0141 eV for the conduction band's bottom. Their difference is a gap of 4.562 eV, against 3.327 eV in the run that relaxed the cell, which had rVV10 and other settings, and no Hubbard term. The gap is left as it is, with no hybrid's correction.

A series can swing between its points, so 20 further k-points beside the edges were calculated and kept out of the fit:

| k | V1 calculated | V1 fitted | C1 calculated | C1 fitted |
| --- | --- | --- | --- | --- |
| (0.008, −0.006, −0.022) | 4.4521 | 4.4521 | 9.0149 | 9.0148 |
| (−0.009, −0.004, 0.056) | 4.4519 | 4.4520 | 9.0159 | 9.0159 |
| (−0.024, 0.016, −0.141) | 4.4513 | 4.4513 | 9.0201 | 9.0201 |
| (−0.064, 0.029, 0.114) | 4.4482 | 4.4481 | 9.0526 | 9.0525 |
| (0.008, −0.006, 0.478) | 4.4505 | 4.4504 | 9.0163 | 9.0163 |
| (−0.009, −0.004, −0.444) | 4.4503 | 4.4504 | 9.0172 | 9.0173 |
| (−0.024, 0.016, 0.359) | 4.4502 | 4.4502 | 9.0210 | 9.0210 |
| (−0.064, 0.029, −0.387) | 4.4468 | 4.4467 | 9.0535 | 9.0535 |
| (0.008, 0.077, −0.022) | 4.4433 | 4.4432 | 9.0979 | 9.0979 |
| (−0.009, 0.079, 0.056) | 4.4447 | 4.4447 | 9.0846 | 9.0846 |
| (−0.024, 0.099, −0.141) | 4.4413 | 4.4413 | 9.1143 | 9.1145 |
| (−0.064, 0.113, 0.114) | 4.4399 | 4.4398 | 9.1328 | 9.1328 |
| (0.008, 0.077, 0.478) | 4.4413 | 4.4413 | 9.0989 | 9.0988 |
| (−0.009, 0.079, −0.444) | 4.4430 | 4.4429 | 9.0857 | 9.0855 |
| (−0.024, 0.099, 0.359) | 4.4401 | 4.4401 | 9.1149 | 9.1150 |
| (−0.064, 0.113, −0.387) | 4.4385 | 4.4384 | 9.1334 | 9.1335 |
| (0.092, 0.077, −0.022) | 4.4252 | 4.4253 | 9.2700 | 9.2701 |
| (0.075, 0.079, 0.056) | 4.4300 | 4.4300 | 9.2274 | 9.2270 |
| (0.059, 0.099, −0.141) | 4.4271 | 4.4271 | 9.2452 | 9.2452 |
| (0.02, 0.113, 0.114) | 4.4307 | 4.4306 | 9.2005 | 9.2005 |

Over all the bands, weighted by how near each level is to its edge, the root mean square miss is 1.3 meV. The series doesn't overshoot the calculated edges.

### Valleys and band edges

A valley is a minimum of a band's distance from the gap. Minima with a barrier of under 15 meV between them count as one valley, which is placed at a point of symmetry if it holds one, and its depth is that of its lowest point. These lie within 0.3 eV of their edge. Copies are those that symmetry makes, less any that are joined in that way, and more copies or bands hold more carriers at the same energy. Each band here holds one electron to a cell, since the two spins are counted apart.

| Carriers | k | Depth (eV) | Copies | Bands |
| --- | --- | --- | --- | --- |
| holes | (0, 0, 0) | 0.000 | 1 | 4 |
| holes | (0, 0, 0.5) | 0.053 | 1 | 4 |
| holes | (0, 0, 0) | 0.100 | 1 | 4 |
| holes | (0.333, 0.333, 0) | 0.133 | 2 | 2 |
| holes | (0, 0, 0.5) | 0.157 | 1 | 2 |
| holes | (0, 0, 0) | 0.157 | 1 | 2 |
| holes | (0.333, 0.333, 0) | 0.271 | 2 | 2 |
| electrons | (0, 0, 0) | 0.000 | 1 | 2 |
| electrons | (0.333, 0.333, 0) | 0.287 | 2 | 2 |

The highest valence band is 0.17 eV wide among the calculated points, and the lowest conduction band 0.67 eV.

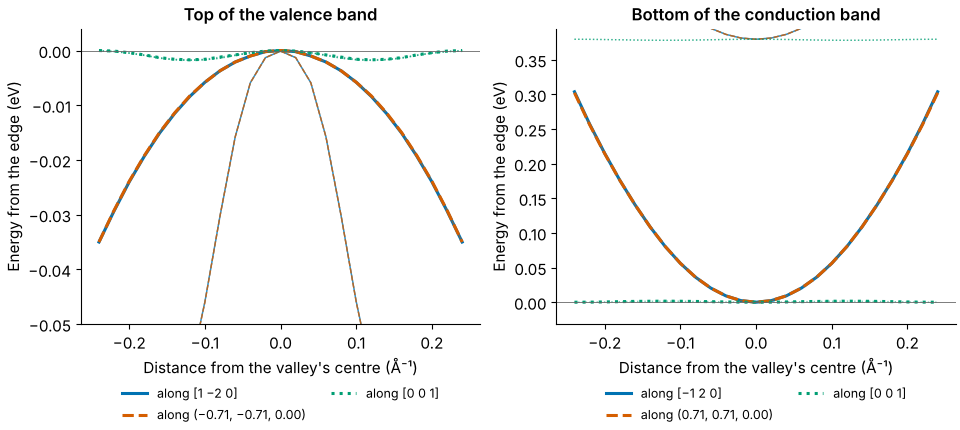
The interpolated bands of KGdAl8O14 (S8) near each edge, in r²SCAN+U, along the three principal axes of that side's conductivity. Thick lines are the band at the edge, and thin ones any of the next three that come into view. The two panels have their own scales.

The band at the holes' edge, in eV from that edge, through k = (0, 0, 0):

| Distance (Å⁻¹) | Along [1 −2 0] | Along (−0.71, −0.71, 0.00) | Along [0 0 1] |
| --- | --- | --- | --- |
| −0.24 | −0.0350 | −0.0350 | 0.0000 |
| −0.22 | −0.0293 | −0.0292 | −0.0001 |
| −0.20 | −0.0240 | −0.0239 | −0.0004 |
| −0.18 | −0.0193 | −0.0192 | −0.0008 |
| −0.16 | −0.0151 | −0.0150 | −0.0013 |
| −0.14 | −0.0115 | −0.0114 | −0.0016 |
| −0.12 | −0.0084 | −0.0083 | −0.0017 |
| −0.10 | −0.0058 | −0.0058 | −0.0016 |
| −0.08 | −0.0037 | −0.0037 | −0.0012 |
| −0.06 | −0.0021 | −0.0021 | −0.0008 |
| −0.04 | −0.0010 | −0.0010 | −0.0004 |
| −0.02 | −0.0002 | −0.0002 | −0.0001 |
| 0.00 | 0.0000 | 0.0000 | 0.0000 |
| 0.02 | −0.0002 | −0.0002 | −0.0001 |
| 0.04 | −0.0010 | −0.0010 | −0.0004 |
| 0.06 | −0.0021 | −0.0021 | −0.0008 |
| 0.08 | −0.0037 | −0.0037 | −0.0012 |
| 0.10 | −0.0058 | −0.0058 | −0.0016 |
| 0.12 | −0.0084 | −0.0083 | −0.0017 |
| 0.14 | −0.0115 | −0.0114 | −0.0016 |
| 0.16 | −0.0151 | −0.0150 | −0.0013 |
| 0.18 | −0.0193 | −0.0192 | −0.0008 |
| 0.20 | −0.0240 | −0.0239 | −0.0004 |
| 0.22 | −0.0293 | −0.0292 | −0.0001 |
| 0.24 | −0.0350 | −0.0350 | 0.0000 |

Its rise is its mean move away from the gap at ±0.04 Å⁻¹, and a parabola has m/mₑ = 3.81 eV Å² × k² over that rise. These masses are the fitted series' at this one point, and the next section's average over all the warm carriers. A rise that is smaller than the fit's miss of 1.3 meV gives only a rough one.

| Along | Rise (meV) | Mass (mₑ) |
| --- | --- | --- |
| [1 −2 0] | 1.00 | 6.1 |
| (−0.71, −0.71, 0.00) | 1.00 | 6.1 |
| [0 0 1] | 0.40 | 15 |

The band at the electrons' edge, in eV from that edge, through k = (0, 0, 0):

| Distance (Å⁻¹) | Along [−1 2 0] | Along (0.71, 0.71, 0.00) | Along [0 0 1] |
| --- | --- | --- | --- |
| −0.24 | 0.3038 | 0.3023 | 0.0000 |
| −0.22 | 0.2573 | 0.2564 | 0.0001 |
| −0.20 | 0.2148 | 0.2144 | 0.0004 |
| −0.18 | 0.1760 | 0.1759 | 0.0008 |
| −0.16 | 0.1407 | 0.1407 | 0.0012 |
| −0.14 | 0.1087 | 0.1087 | 0.0014 |
| −0.12 | 0.0803 | 0.0804 | 0.0015 |
| −0.10 | 0.0561 | 0.0561 | 0.0014 |
| −0.08 | 0.0361 | 0.0361 | 0.0011 |
| −0.06 | 0.0205 | 0.0205 | 0.0008 |
| −0.04 | 0.0092 | 0.0092 | 0.0004 |
| −0.02 | 0.0023 | 0.0023 | 0.0001 |
| 0.00 | 0.0000 | 0.0000 | 0.0000 |
| 0.02 | 0.0023 | 0.0023 | 0.0001 |
| 0.04 | 0.0092 | 0.0092 | 0.0004 |
| 0.06 | 0.0205 | 0.0205 | 0.0008 |
| 0.08 | 0.0361 | 0.0361 | 0.0011 |
| 0.10 | 0.0561 | 0.0561 | 0.0014 |
| 0.12 | 0.0803 | 0.0804 | 0.0015 |
| 0.14 | 0.1087 | 0.1087 | 0.0014 |
| 0.16 | 0.1407 | 0.1407 | 0.0012 |
| 0.18 | 0.1760 | 0.1759 | 0.0008 |
| 0.20 | 0.2148 | 0.2144 | 0.0004 |
| 0.22 | 0.2573 | 0.2564 | 0.0001 |
| 0.24 | 0.3038 | 0.3023 | 0.0000 |

Its rises and masses are found in the same way. A rise that is smaller than the fit's miss gives only a rough mass.

| Along | Rise (meV) | Mass (mₑ) |
| --- | --- | --- |
| [−1 2 0] | 9.20 | 0.66 |
| (0.71, 0.71, 0.00) | 9.20 | 0.66 |
| [0 0 1] | 0.40 | 15 |

### Effective masses

The mass that counts for conduction averages over every valley and band that the carriers occupy. With one time τ between collisions, σ = ne²τ/m, so the calculated σ/τ and n give the tensor 1/m without any knowledge of τ.

For holes at 300 K, BoltzTraP2 returned these densities and conductivities, with σ/τ in 10¹⁶ S/(m s):

| Fermi level into the band (eV) | Holes per cm³ | xx | xy | xz | yy | yz | zz |
| --- | --- | --- | --- | --- | --- | --- | --- |
| −0.260 | 1.46×10¹⁶ | 0.0110 | 0.0000 | 0.0000 | 0.0110 | 0.0000 | 0.0001 |
| −0.240 | 3.17×10¹⁶ | 0.0238 | 0.0000 | 0.0000 | 0.0238 | 0.0000 | 0.0002 |
| −0.220 | 6.87×10¹⁶ | 0.0515 | 0.0000 | 0.0000 | 0.0515 | 0.0000 | 0.0004 |
| −0.200 | 1.49×10¹⁷ | 0.1117 | 0.0000 | 0.0000 | 0.1117 | 0.0000 | 0.0009 |
| −0.180 | 3.23×10¹⁷ | 0.2420 | 0.0000 | 0.0000 | 0.2420 | 0.0000 | 0.0019 |
| −0.160 | 6.99×10¹⁷ | 0.5244 | 0.0000 | 0.0000 | 0.5244 | 0.0000 | 0.0041 |
| −0.140 | 1.51×10¹⁸ | 1.1354 | 0.0000 | 0.0000 | 1.1354 | 0.0000 | 0.0088 |
| −0.120 | 3.27×10¹⁸ | 2.4552 | 0.0000 | 0.0000 | 2.4552 | 0.0000 | 0.0191 |
| −0.100 | 7.06×10¹⁸ | 5.2946 | 0.0000 | 0.0000 | 5.2946 | 0.0000 | 0.0411 |
| −0.080 | 1.52×10¹⁹ | 11.3512 | 0.0000 | 0.0000 | 11.3512 | 0.0000 | 0.0878 |
| −0.060 | 3.22×10¹⁹ | 24.0428 | 0.0000 | 0.0000 | 24.0428 | 0.0000 | 0.1844 |
| −0.040 | 6.68×10¹⁹ | 49.7222 | 0.0000 | 0.0000 | 49.7222 | 0.0000 | 0.3757 |

Between those rows, the 1.0×10¹⁷ holes per cm³ of a net doping of 10¹⁷ have this σ/τ, in the same unit:

```
    0.075023     0.000000     0.000000
    0.000000     0.075023     0.000000
    0.000000     0.000000     0.000585
```

Dividing by ne²/mₑ = 0.2818, also in that unit, gives 1/m in 1/mₑ:

```
    0.26624     0.00000     0.00000
    0.00000     0.26624     0.00000
    0.00000     0.00000     0.00207
```

Its principal masses are 3.8 along [−1 2 0], 3.8 along (0.71, 0.71, 0.00) and over 30 along [0 0 1]. The conductivity mass of grains side by side is their harmonic mean, 5.61 mₑ. The Fermi level lies 0.210 eV from the edge, inside the gap, where one parabolic band of free electrons would hold 7.36×10¹⁵ per cm³. The density-of-states mass is therefore (1.00×10¹⁷/7.36×10¹⁵)^(2/3) = 5.69 mₑ.

With four different tenths of the k-points left out of the fit, though never the two at the edges, the conductivity mass is 5.714, 5.631, 5.659 and 5.552. Its largest change, 0.10 mₑ, is taken as the error from the sampling.

For electrons at 300 K, BoltzTraP2 returned these densities and conductivities, with σ/τ in 10¹⁶ S/(m s):

| Fermi level into the band (eV) | Electrons per cm³ | xx | xy | xz | yy | yz | zz |
| --- | --- | --- | --- | --- | --- | --- | --- |
| −0.200 | 1.20×10¹⁶ | 0.0491 | 0.0000 | 0.0000 | 0.0491 | 0.0000 | 0.0000 |
| −0.180 | 2.60×10¹⁶ | 0.1063 | 0.0000 | 0.0000 | 0.1063 | 0.0000 | 0.0001 |
| −0.160 | 5.64×10¹⁶ | 0.2303 | 0.0000 | 0.0000 | 0.2303 | 0.0000 | 0.0001 |
| −0.140 | 1.22×10¹⁷ | 0.4987 | 0.0000 | 0.0000 | 0.4987 | 0.0000 | 0.0003 |
| −0.120 | 2.64×10¹⁷ | 1.0783 | 0.0000 | 0.0000 | 1.0783 | 0.0000 | 0.0005 |
| −0.100 | 5.69×10¹⁷ | 2.3248 | 0.0000 | 0.0000 | 2.3248 | 0.0000 | 0.0012 |
| −0.080 | 1.22×10¹⁸ | 4.9812 | 0.0000 | 0.0000 | 4.9812 | 0.0000 | 0.0024 |
| −0.060 | 2.58×10¹⁸ | 10.5372 | 0.0000 | 0.0000 | 10.5372 | 0.0000 | 0.0050 |
| −0.040 | 5.33×10¹⁸ | 21.7320 | 0.0000 | 0.0000 | 21.7320 | 0.0000 | 0.0098 |
| −0.020 | 1.05×10¹⁹ | 42.8020 | 0.0000 | 0.0000 | 42.8020 | 0.0000 | 0.0173 |
| 0.000 | 1.93×10¹⁹ | 78.3994 | 0.0000 | 0.0000 | 78.3994 | 0.0000 | 0.0265 |
| +0.020 | 3.22×10¹⁹ | 130.7270 | 0.0000 | 0.0000 | 130.7270 | 0.0000 | 0.0343 |
| +0.040 | 4.89×10¹⁹ | 197.5900 | 0.0000 | 0.0000 | 197.5900 | 0.0000 | 0.0380 |
| +0.060 | 6.83×10¹⁹ | 274.0810 | 0.0000 | 0.0000 | 274.0810 | 0.0000 | 0.0377 |
| +0.080 | 8.93×10¹⁹ | 355.5310 | 0.0000 | 0.0000 | 355.5310 | 0.0000 | 0.0350 |

Between those rows, the 1.0×10¹⁷ electrons per cm³ of a net doping of 10¹⁷ have this σ/τ, in the same unit:

```
    0.4085     0.0000     0.0000
    0.0000     0.4085     0.0000
    0.0000     0.0000     0.0002
```

Dividing by ne²/mₑ = 0.2818, also in that unit, gives 1/m in 1/mₑ:

```
    1.450     0.000     0.000
    0.000     1.450     0.000
    0.000     0.000     0.001
```

Its principal masses are 0.69 along [−1 2 0], 0.69 along (0.71, 0.71, 0.00) and over 30 along [0 0 1]. The conductivity mass of grains side by side is their harmonic mean, 1.03 mₑ. The Fermi level lies 0.145 eV from the edge, inside the gap, where one parabolic band of free electrons would hold 9.13×10¹⁶ per cm³. The density-of-states mass is therefore (1.00×10¹⁷/9.13×10¹⁶)^(2/3) = 1.06 mₑ.

With four different tenths of the k-points left out of the fit, though never the two at the edges, the conductivity mass is 1.034, 1.034, 1.034 and 1.034. Its largest change, 8.3×10⁻⁴ mₑ, is taken as the error from the sampling. BoltzTraP2's four fits and sums, for both carriers, took 49 s on 4 CPUs (AMD EPYC).

Hotter carriers reach further from the edge, where a band is no longer a parabola and other valleys begin:

| Carriers | T (K) | Lightest | Middle | Heaviest | Conductivity mass | Density-of-states mass |
| --- | --- | --- | --- | --- | --- | --- |
| holes | 300 | 3.76 | 3.76 | over 30 | 5.61 | 5.69 |
| holes | 600 | 5.17 | 5.17 | over 30 | 7.72 | 6.10 |
| holes | 900 | 7.02 | 7.02 | over 30 | 10.5 | 6.57 |
| electrons | 300 | 0.690 | 0.690 | over 30 | 1.03 | 1.06 |
| electrons | 600 | 0.719 | 0.719 | over 30 | 1.08 | 0.874 |
| electrons | 900 | 0.811 | 0.811 | over 30 | 1.22 | 0.847 |

### The undoped crystal

A band holds carriers as N = 2(m kT/2πħ²)^(3/2) levels at its edge would, with m the density-of-states mass above. Heat then excites nᵢ = √(N_c N_v) exp(−E_g/2kT) of each kind. The gap is 4.562 eV, as these bands have it, and is kept at its value for atoms at rest.

| T (K) | N_c (per cm³) | N_v (per cm³) | E_g/2kT | nᵢ (per cm³) | Fermi level above the valence top (eV) |
| --- | --- | --- | --- | --- | --- |
| 300 | 2.75×10¹⁹ | 3.41×10²⁰ | 88.23 | 4.65×10⁻¹⁹ | 2.313 |
| 600 | 5.80×10¹⁹ | 1.07×10²¹ | 44.12 | 17.3 | 2.356 |
| 900 | 1.02×10²⁰ | 2.20×10²¹ | 29.41 | 7.98×10⁷ | 2.400 |

### The Hall effect

With one kind of carrier alone, a Hall measurement gives n/r in place of the carriers' density n. With one time between collisions, the factor r is 1 for a single parabolic band, and departs from it where bands are warped or where light and heavy carriers conduct together. The sums were taken on a mesh of 125×125×21. For each carrier, S is the sum of v²(−∂f/∂E) along an axis, in 1/mₑ, and A is that of the slopes times the band's curvature in the plane of two axes, in 1/mₑ². For a field along axis 3, r₃ = A₁₂/(S₁S₂), and likewise for the others. None is given where the carriers would have to move along an axis with a mass over 3, since they would hop. A time that changes with energy would raise r. The fit and these sums took 54 s on 16 CPUs (AMD EPYC).

For electrons, axes 1, 2 and 3 lie along [−1 −2 0], [−1 0 0] and [0 0 1].

| T (K) | Per cm³ | S₁ | S₂ | S₃ | A₂₃ | A₁₃ | A₁₂ | r₃ |
| --- | --- | --- | --- | --- | --- | --- | --- | --- |
| 300 | 10¹⁷ | 1.450 | 1.450 | 7.289×10⁻⁴ | 0.001168 | 0.001168 | 2.104 | 1.00 |
| 300 | 10¹⁹ | 1.447 | 1.447 | 5.905×10⁻⁴ | 9.567×10⁻⁴ | 9.567×10⁻⁴ | 2.095 | 1.00 |
| 300 | 10²⁰ | 1.406 | 1.406 | 1.183×10⁻⁴ | 2.118×10⁻⁴ | 2.118×10⁻⁴ | 1.979 | 1.00 |
| 600 | 10¹⁷ | 1.391 | 1.391 | 3.001×10⁻⁴ | 4.899×10⁻⁴ | 4.899×10⁻⁴ | 1.952 | 1.01 |
| 600 | 10¹⁹ | 1.386 | 1.386 | 2.675×10⁻⁴ | 4.381×10⁻⁴ | 4.381×10⁻⁴ | 1.939 | 1.01 |
| 600 | 10²⁰ | 1.327 | 1.327 | 1.051×10⁻⁴ | 1.673×10⁻⁴ | 1.673×10⁻⁴ | 1.794 | 1.02 |
| 900 | 10¹⁷ | 1.233 | 1.233 | 1.586×10⁻⁴ | 2.505×10⁻⁴ | 2.505×10⁻⁴ | 1.613 | 1.06 |
| 900 | 10¹⁹ | 1.225 | 1.225 | 1.477×10⁻⁴ | 2.324×10⁻⁴ | 2.324×10⁻⁴ | 1.596 | 1.06 |
| 900 | 10²⁰ | 1.148 | 1.148 | 8.482×10⁻⁵ | 1.242×10⁻⁴ | 1.242×10⁻⁴ | 1.429 | 1.08 |

### Limits

A mass's error bar is its largest change when a tenth of the k-points is left out of the fit. That covers the sampling alone, and not the functional or the model. Along [0 0 1] the electrons' mass is over 3, so their motion that way would be by hopping, and band transport's values along it aren't to be believed. Spin–orbit coupling is left out of S8, though heavy elements make up much of a band edge in the run that relaxed the cell, so that side's mass is uncertain. Spin–orbit coupling is left out, though it's strong in the open f shell of Gd. So the moments are of spin alone, and wherever f states carry the current these values may be off by far more than their error bars. Any open shell's filling is the one in which the run settled, and wasn't compared with others. No Boltzmann mobility is given. Moments that heat has disordered would scatter the carriers and change their bands, which this calculation leaves out. Whether the crystal can be doped is a question for its defects.

## Thermoelectric transport in KGdAl8O14 (S8)

The bands are VASP's, in r²SCAN, with a Hubbard U where the polymorph has one.

The values are those of state S8, which stands for the polymorph. The bands, and any rates of scattering, are those of the calculation of the carriers.

### From the bands alone

The Seebeck coefficient S is the mean entropy that a carrier takes with it, over its charge. It depends on how the time between collisions changes with energy, and not on its size, so with few carriers, all of one kind, the bands nearly settle it. Rigid bands are filled to each doping. Two simple models show how much it hangs on the scattering: one time for all carriers, and a rate in proportion to the density of states, as sound waves give. σ/τ is the conductivity for each second of that one time. A mean S is tr(σS)/tr σ, in which each direction counts by its conductivity, so off-diagonal terms can put it outside the three entries shown. The second model's rate can turn the sign of S, which is that model's doing and no prediction. Where heat excites about as many carriers as the doping gives, electrons and holes cancel in S, which then hangs on the gap and on the ratio of their times.

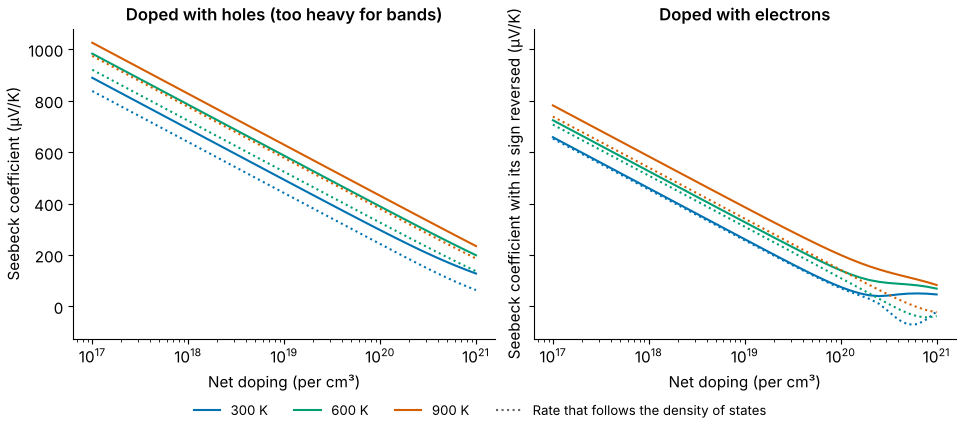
The Seebeck coefficient of KGdAl8O14 (S8) from its bands alone, for grains side by side. Solid lines give every carrier the same time between collisions, and dotted ones a rate of scattering in proportion to the density of states. Where the carriers are too heavy for bands, the values are only formal.

With holes, which are too heavy for band transport, so that these are formal values, BoltzTraP2's sums give the following, with S in μV/K:

| T (K) | Net doping per cm³ | Fermi level into the band (eV) | S xx | S yy | S zz | Mean S | Mean S in the second model | σ/τ (S/(m s)) |
| --- | --- | --- | --- | --- | --- | --- | --- | --- |
| 300 | 10¹⁷ | −0.210 | +889 | +889 | +872 | +889 | +838 | 5.02×10¹⁴ |
| 300 | 3×10¹⁷ | −0.182 | +794 | +794 | +777 | +794 | +743 | 1.51×10¹⁵ |
| 300 | 10¹⁸ | −0.151 | +691 | +691 | +674 | +691 | +639 | 5.02×10¹⁵ |
| 300 | 3×10¹⁸ | −0.122 | +596 | +596 | +579 | +596 | +545 | 1.51×10¹⁶ |
| 300 | 10¹⁹ | −0.091 | +493 | +493 | +476 | +493 | +441 | 5.01×10¹⁶ |
| 300 | 3×10¹⁹ | −0.062 | +399 | +399 | +384 | +398 | +346 | 1.50×10¹⁷ |
| 300 | 10²⁰ | −0.028 | +297 | +297 | +287 | +297 | +243 | 4.96×10¹⁷ |
| 300 | 3×10²⁰ | +0.006 | +209 | +209 | +210 | +209 | +151 | 1.45×10¹⁸ |
| 300 | 10²¹ | +0.056 | +128 | +128 | +142 | +128 | +64 | 4.43×10¹⁸ |
| 600 | 10¹⁷ | −0.480 | +983 | +983 | +1034 | +983 | +920 | 3.65×10¹⁴ |
| 600 | 3×10¹⁷ | −0.423 | +888 | +888 | +939 | +888 | +826 | 1.09×10¹⁵ |
| 600 | 10¹⁸ | −0.361 | +784 | +784 | +835 | +785 | +722 | 3.65×10¹⁵ |
| 600 | 3×10¹⁸ | −0.304 | +690 | +690 | +741 | +690 | +627 | 1.09×10¹⁶ |
| 600 | 10¹⁹ | −0.241 | +586 | +586 | +637 | +586 | +524 | 3.65×10¹⁶ |
| 600 | 3×10¹⁹ | −0.184 | +492 | +492 | +543 | +492 | +429 | 1.09×10¹⁷ |
| 600 | 10²⁰ | −0.121 | +389 | +389 | +441 | +389 | +326 | 3.61×10¹⁷ |
| 600 | 3×10²⁰ | −0.061 | +296 | +296 | +352 | +296 | +233 | 1.06×10¹⁸ |
| 600 | 10²¹ | +0.010 | +199 | +199 | +263 | +199 | +137 | 3.28×10¹⁸ |
| 900 | 10¹⁷ | −0.775 | +1025 | +1025 | +1141 | +1025 | +974 | 2.69×10¹⁴ |
| 900 | 3×10¹⁷ | −0.690 | +930 | +930 | +1046 | +931 | +880 | 8.08×10¹⁴ |
| 900 | 10¹⁸ | −0.597 | +826 | +826 | +943 | +827 | +776 | 2.69×10¹⁵ |
| 900 | 3×10¹⁸ | −0.512 | +732 | +732 | +848 | +732 | +681 | 8.08×10¹⁵ |
| 900 | 10¹⁹ | −0.418 | +628 | +628 | +744 | +629 | +577 | 2.69×10¹⁶ |
| 900 | 3×10¹⁹ | −0.333 | +533 | +533 | +650 | +534 | +483 | 8.06×10¹⁶ |
| 900 | 10²⁰ | −0.239 | +430 | +430 | +547 | +430 | +380 | 2.67×10¹⁷ |
| 900 | 3×10²⁰ | −0.151 | +336 | +336 | +454 | +336 | +286 | 7.89×10¹⁷ |
| 900 | 10²¹ | −0.051 | +234 | +234 | +358 | +235 | +186 | 2.49×10¹⁸ |

With four different tenths of the k-points left out of the fit, the mean S at 300 K and 10¹⁹ holes per cm³ is +493.9, +492.2, +492.1 and +491.0.

With electrons, BoltzTraP2's sums give the following, with S in μV/K:

| T (K) | Net doping per cm³ | Fermi level into the band (eV) | S xx | S yy | S zz | Mean S | Mean S in the second model | σ/τ (S/(m s)) |
| --- | --- | --- | --- | --- | --- | --- | --- | --- |
| 300 | 10¹⁷ | −0.145 | −658 | −658 | −556 | −658 | −653 | 2.72×10¹⁵ |
| 300 | 3×10¹⁷ | −0.117 | −563 | −563 | −462 | −563 | −558 | 8.17×10¹⁵ |
| 300 | 10¹⁸ | −0.085 | −460 | −460 | −358 | −460 | −454 | 2.72×10¹⁶ |
| 300 | 3×10¹⁸ | −0.056 | −365 | −365 | −263 | −365 | −360 | 8.17×10¹⁶ |
| 300 | 10¹⁹ | −0.021 | −261 | −261 | −157 | −261 | −257 | 2.72×10¹⁷ |
| 300 | 3×10¹⁹ | +0.017 | −168 | −168 | −61 | −168 | −164 | 8.12×10¹⁷ |
| 300 | 10²⁰ | +0.090 | −76 | −76 | +29 | −76 | −71 | 2.64×10¹⁸ |
| 300 | 3×10²⁰ | +0.240 | −41 | −41 | −70 | −41 | +12 | 7.09×10¹⁸ |
| 300 | 10²¹ | +0.365 | −47 | −47 | −32 | −47 | +19 | 1.58×10¹⁹ |
| 600 | 10¹⁷ | −0.329 | −724 | −724 | −615 | −724 | −707 | 2.61×10¹⁵ |
| 600 | 3×10¹⁷ | −0.272 | −629 | −629 | −520 | −629 | −612 | 7.84×10¹⁵ |
| 600 | 10¹⁸ | −0.210 | −526 | −526 | −416 | −526 | −509 | 2.61×10¹⁶ |
| 600 | 3×10¹⁸ | −0.152 | −431 | −431 | −321 | −431 | −414 | 7.83×10¹⁶ |
| 600 | 10¹⁹ | −0.087 | −328 | −328 | −217 | −328 | −310 | 2.60×10¹⁷ |
| 600 | 3×10¹⁹ | −0.021 | −235 | −235 | −122 | −235 | −215 | 7.75×10¹⁷ |
| 600 | 10²⁰ | +0.073 | −140 | −140 | −31 | −140 | −110 | 2.49×10¹⁸ |
| 600 | 3×10²⁰ | +0.203 | −92 | −92 | −70 | −92 | −14 | 6.43×10¹⁸ |
| 600 | 10²¹ | +0.348 | −69 | −69 | −77 | −69 | +38 | 1.49×10¹⁹ |
| 900 | 10¹⁷ | −0.537 | −782 | −782 | −674 | −782 | −738 | 2.32×10¹⁵ |
| 900 | 3×10¹⁷ | −0.452 | −687 | −687 | −579 | −687 | −644 | 6.95×10¹⁵ |
| 900 | 10¹⁸ | −0.358 | −583 | −583 | −476 | −583 | −540 | 2.31×10¹⁶ |
| 900 | 3×10¹⁸ | −0.272 | −489 | −489 | −381 | −489 | −445 | 6.94×10¹⁶ |
| 900 | 10¹⁹ | −0.177 | −386 | −386 | −279 | −386 | −341 | 2.30×10¹⁷ |
| 900 | 3×10¹⁹ | −0.085 | −294 | −294 | −188 | −294 | −246 | 6.81×10¹⁷ |
| 900 | 10²⁰ | +0.028 | −200 | −200 | −106 | −200 | −142 | 2.16×10¹⁸ |
| 900 | 3×10²⁰ | +0.157 | −135 | −135 | −101 | −135 | −50 | 5.56×10¹⁸ |
| 900 | 10²¹ | +0.319 | −83 | −83 | −125 | −83 | +23 | 1.31×10¹⁹ |

With four different tenths of the k-points left out of the fit, the mean S at 300 K and 10¹⁹ electrons per cm³ is −261.2, −261.3, −261.2 and −261.3.

### Limits

The error bar on a Seebeck coefficient from the bands alone is its largest change when a tenth of the k-points is left out of the fit. That covers the sampling alone, and not the functional or the model. Along [0 0 1] the electrons' mass is over 3, so their motion that way would be by hopping, and band transport's values along it aren't to be believed. Spin–orbit coupling is left out of S8, though heavy elements make up much of a band edge in the run that relaxed the cell, so that side's mass is uncertain. U − J is 4.4 eV on Gd f, as fixed by linear response in this compound. The moments were started opposed, as in the lowest of the calculated orders, and the cell ended with 0.0 μB. That state is kept at every temperature. Spin–orbit coupling is left out, though it's strong in the open f shell of Gd. So the moments are of spin alone, and wherever f states carry the current these values may be off by far more than their error bars. Any open shell's filling is the one in which the run settled, and wasn't compared with others. No power factor is given. Moments that heat has disordered would scatter the carriers and change their bands, which this calculation leaves out. The holes are so heavy that they may hop, and the Seebeck coefficient of a band then doesn't apply. The bands are taken as rigid, and as they are at 0 K. Whether the crystal can be doped so far, or survives these temperatures, isn't decided here.
